# Simulated properties of Cs15Na3Nb2V2AsPO24, polymorph F2 (part 1 of 8)

The nominal charges in Cs15Na3Nb2V2AsPO24 are Cs +1, Na +1, Nb +5, V +5, As +5, P +5 and O -2. A structure search gave the polymorphs and their orderings their names. “The learned potential” is the interatomic potential of that search. PET-MAD and PET-OMat are open learned potentials, and are named wherever they're used. These logs supplement a report on the compound, whose other calculations supply the inputs that aren't derived here.

F2-1, one ordering of polymorph F2, as relaxed in r²SCAN+rVV10 with no U, in fractional coordinates:
P1; a 8.432, b 8.712, c 14.265, α 89.4, β 74.4, γ 88.4
Cs 0.996 0.223 0.541
Cs 0.833 0.727 0.861
Cs 0.172 0.765 0.157
Cs 0.990 0.745 0.513
Cs 0.836 0.262 0.832
Cs 0.273 0.488 0.328
Cs 0.612 0.514 0.672
Cs 0.060 0.440 0.016
Cs 0.508 0.767 0.458
Cs 0.670 0.237 0.158
Cs 0.487 0.247 0.495
Cs 0.661 0.774 0.155
Cs 0.879 0.040 0.331
Cs 0.207 0.949 0.724
Cs 0.455 0.042 0.969
Na 0.193 0.220 0.181
Na 0.323 0.297 0.807
Na 0.343 0.690 0.870
Nb 0.661 0.985 0.684
Nb 0.821 0.502 0.332
V 0.022 0.013 0.990
V 0.499 0.500 0.004
As 0.160 0.485 0.677
P 0.346 0.014 0.303
O 0.614 0.482 0.313
O 0.959 0.518 0.681
O 0.368 0.421 0.107
O 0.872 0.707 0.318
O 0.205 0.556 0.778
O 0.700 0.465 0.003
O 0.199 0.291 0.678
O 0.108 0.832 0.959
O 0.812 0.442 0.459
O 0.280 0.560 0.573
O 0.129 0.143 0.906
O 0.972 0.385 0.240
O 0.229 0.152 0.347
O 0.684 0.972 0.551
O 0.820 0.014 0.986
O 0.513 0.028 0.328
O 0.871 0.973 0.700
O 0.033 0.064 0.104
O 0.565 0.174 0.728
O 0.456 0.431 0.902
O 0.266 0.861 0.344
O 0.535 0.830 0.756
O 0.469 0.696 0.003
O 0.377 0.019 0.191
Cs has 5 to 9 O at 2.82–3.60 Å (uncounted ones from 3.44); Na has 5 O at 2.29–2.52 Å; Nb has 4 O at 1.85–1.86 Å; V has 4 O at 1.71–1.72 Å; As has 4 O at 1.70–1.71 Å; P has 4 O at 1.55–1.56 Å.
By those neighbours, the Cs polyhedra share corners, edges and faces with one another and form a three-dimensional network; the Na polyhedra share edges with one another and form isolated groups; no two Nb share an anion; no two V share an anion; no two As share an anion; no two P share an anion. All the bonds between cations and anions together form a three-dimensional network.

A calculation below may use another cell or other axes, or relax the structure again.

## Charges and bonding of Cs15Na3Nb2V2AsPO24 in polymorph F2

Values are weighted means over 3 orderings of this polymorph, ordering F2-1 (P1) (44%), ordering F2-16 (P1) (30%) and ordering F2-38 (P1) (25%), which together stand for 100% of its weight at 300 K. Each one's share includes the orderings that it stands for, which have no DFT of their own or relax to nearly the same structure.

Bader's analysis divides space at the surfaces across which the electron density has no gradient, so that each nucleus has a basin. The basins were found in the density of all electrons, rebuilt from the projector-augmented waves, with the weights of Yu and Trinkle in critic2. The smooth valence density was then added up in them, since a grid can't resolve the cusps at the nuclei.

### Ordering F2-1 (P1)

The cell has 48 atoms, and these vectors in Å, which fix the axes x, y and z and all fractional coordinates: a₁ = (8.4318, -0.0013, 0.0008); a₂ = (0.2407, 8.7092, -0.0062); a₃ = (3.8417, 0.0536, 13.7380). The density is that of r²SCAN+rVV10 in VASP at 600 eV, on a 2×2×2 mesh of k-points, and is tabulated on a grid of 144×150×240 points.

```
       N       E                     dE             d eps       ncg     rms          rms(c)
DAV:   1    -0.762578427360E+03   -0.76258E+03   -0.13719E+01  6208   0.250E+01    0.273E+01
DAV:   2    -0.762305445802E+03    0.27298E+00   -0.78688E+00  6920   0.265E+01    0.132E+01
DAV:   3    -0.762209245062E+03    0.96201E-01   -0.68621E+00  6840   0.293E+01    0.102E+01
DAV:   4    -0.761052586101E+03    0.11567E+01   -0.12176E+00  6872   0.100E+01    0.238E+00
DAV:   5    -0.761063818142E+03   -0.11232E-01   -0.40880E-01  7048   0.373E+00    0.203E+00
DAV:   6    -0.761054604612E+03    0.92135E-02   -0.27413E-02  6792   0.113E+00    0.113E+00
DAV:   7    -0.761054390926E+03    0.21369E-03   -0.47241E-03  6768   0.596E-01    0.864E-01
DAV:   8    -0.761052019506E+03    0.23714E-02   -0.30926E-03  6456   0.458E-01    0.284E-01
DAV:   9    -0.761051500927E+03    0.51858E-03   -0.14428E-03  6264   0.294E-01    0.924E-02
DAV:  10    -0.761051477535E+03    0.23392E-04   -0.23685E-04  5360   0.970E-02    0.323E-02
DAV:  11    -0.761051459254E+03    0.18280E-04   -0.11938E-05  3072   0.427E-02    0.165E-02
DAV:  12    -0.761051453113E+03    0.61411E-05   -0.89720E-06  3008   0.298E-02
   1 F= -.76105145E+03 E0= -.76105145E+03  d E =-.144746E-28
```

This is critic2's table, with the atoms in order of atomic number. Volumes are in bohr³, each of 0.14818 Å³. The last column has the valence electrons in each basin, and the columns cp, ncp and mult, which label the sites, aren't used. Nor are Pop and Lap, the sums of the whole density and its Laplacian, which the cusps spoil.

```
* Integrated atomic properties
# Integrable properties 1 to 4
# Id   cp   ncp   Name  Z   mult     Volume            Pop             Lap          electrons
  1    1    1      O    8   --   1.21607242E+02  9.24689453E+00 -1.90422904E+00  7.25779386E+00
  2    2    2      O    8   --   1.13879009E+02  9.29711232E+00  3.64269510E+00  7.31364647E+00
  3    3    3      O    8   --   1.24347749E+02  9.19422789E+00 -1.69006132E-01  7.18790787E+00
  4    4    4      O    8   --   1.19073301E+02  9.25510511E+00 -3.38063039E+00  7.26484695E+00
  5    5    5      O    8   --   1.24073311E+02  9.29921991E+00 -4.09671721E-01  7.33116425E+00
  6    6    6      O    8   --   1.15733264E+02  9.16269255E+00 -3.79146481E+00  7.16879363E+00
  7    7    7      O    8   --   1.11760329E+02  9.30487316E+00 -6.20693536E-01  7.32887876E+00
  8    8    8      O    8   --   1.24739714E+02  9.17450557E+00  2.13031968E-01  7.18435001E+00
  9    9    9      O    8   --   1.27312914E+02  9.32064298E+00 -8.85611584E-01  7.27680406E+00
  10   10   10     O    8   --   1.26082689E+02  9.29670253E+00 -1.59911306E+00  7.31499860E+00
  11   11   11     O    8   --   1.12779855E+02  9.15586175E+00  2.66937198E-01  7.18876315E+00
  12   12   12     O    8   --   1.25017567E+02  9.27514016E+00 -7.41665742E-01  7.27424731E+00
  13   13   13     O    8   --   1.19116628E+02  9.62214931E+00 -1.31213085E+00  7.57195233E+00
  14   14   14     O    8   --   1.24198065E+02  9.25828574E+00  4.17080748E+00  7.27555890E+00
  15   15   15     O    8   --   1.16817725E+02  9.18193439E+00 -1.39926857E+00  7.15683410E+00
  16   16   16     O    8   --   1.11511647E+02  9.58707380E+00 -2.38348801E-01  7.56931616E+00
  17   17   17     O    8   --   1.19813960E+02  9.26557665E+00 -1.78518015E+00  7.25742629E+00
  18   18   18     O    8   --   1.20668844E+02  9.17548688E+00 -1.53360299E-01  7.18114862E+00
  19   19   19     O    8   --   1.26201454E+02  9.26457160E+00  6.95723250E-01  7.26524901E+00
  20   20   20     O    8   --   1.21775096E+02  9.16402578E+00  1.55140804E+00  7.18985491E+00
  21   21   21     O    8   --   1.22945884E+02  9.56646987E+00 -1.64981017E-01  7.56816728E+00
  22   22   22     O    8   --   1.28408299E+02  9.26725502E+00  5.91974489E+00  7.28645363E+00
  23   23   23     O    8   --   1.12304597E+02  9.14734261E+00  1.85138598E+00  7.17527432E+00
  24   24   24     O    8   --   1.08228969E+02  9.61315258E+00 -1.63497544E-01  7.56908261E+00
  25   25   25     Na   11  --   5.75255130E+01  1.01047355E+01 -5.79790257E-02  6.12925544E+00
  26   26   26     Na   11  --   5.57490731E+01  1.00477364E+01  9.24272422E-02  6.13367037E+00
  27   27   27     Na   11  --   5.76574870E+01  1.00570219E+01  1.21865065E+00  6.12640201E+00
  28   28   28     P    15  --   2.14182199E+01  1.14246730E+01  9.41374444E-01  1.30059172E+00
  29   29   29     V    23  --   5.18933825E+01  2.06219330E+01  1.47625537E+00  1.08409800E+01
  30   30   30     V    23  --   5.22705202E+01  2.35418855E+01  3.39427064E+00  1.08414153E+01
  31   31   31     As   33  --   5.46433197E+01  2.94439002E+01 -1.98335701E+00  1.22902754E+01
  32   32   32     Nb   41  --   7.92494661E+01  3.91896567E+01  1.96867599E+00  1.04474501E+01
  33   33   33     Nb   41  --   7.91756151E+01  3.74721809E+01  2.18696757E+00  1.04490613E+01
  34   34   34     Cs   55  --   2.32808771E+02  5.23444013E+01  5.75098513E-01  8.15875198E+00
  35   35   35     Cs   55  --   2.23472601E+02  5.34019268E+01  1.95970566E-01  8.15546103E+00
  36   36   36     Cs   55  --   2.11166300E+02  5.25298864E+01  1.23179030E-02  8.16492362E+00
  37   37   37     Cs   55  --   2.33556241E+02  5.25279962E+01  1.07006004E+01  8.15481416E+00
  38   38   38     Cs   55  --   2.15653358E+02  5.23423227E+01  1.97816965E-02  8.16087014E+00
  39   39   39     Cs   55  --   2.25504226E+02  5.28197144E+01  1.70995174E+00  8.14718813E+00
  40   40   40     Cs   55  --   2.26688384E+02  5.37989838E+01 -9.09471785E-01  8.14478454E+00
  41   41   41     Cs   55  --   2.31716555E+02  5.28595022E+01 -3.26422049E-01  8.15102082E+00
  42   42   42     Cs   55  --   2.29637619E+02  1.08464386E+02 -2.51466320E+01  8.16062679E+00
  43   43   43     Cs   55  --   2.16876224E+02  5.24049542E+01  2.65244158E-01  8.16044537E+00
  44   44   44     Cs   55  --   2.32486658E+02  5.78789246E+01  3.54283152E-01  8.15242071E+00
  45   45   45     Cs   55  --   2.43742061E+02  5.32598739E+01  5.23268971E+00  8.14388680E+00
  46   46   46     Cs   55  --   2.21830243E+02  5.24410404E+01  1.41223310E+00  8.13951674E+00
  47   47   47     Cs   55  --   2.43051496E+02  5.25186191E+01 -2.54904179E+00  8.14770782E+00
  48   48   48     Cs   55  --   2.31646061E+02  5.23127318E+01 -3.76769856E-01  8.13996718E+00
------------------------------------------------------------------------------------------------
  Sum                            6.80781751E+03  1.26690529E+03 -6.14686080E-12  3.72000000E+02
```

critic2 took 23.5 s, reading the grids included, with 16 threads (AMD EPYC).

The basins hold 372.000 of the cell's 372 valence electrons, and fill 1008.81 of its 1008.81 Å³. An atom's charge is the valence count that the calculation gives it, less the electrons N in its basin. Its radius is that of a sphere of the basin's volume.

| Site | Atoms | Fractional position | Valence | N | Charge (e) | Volume (Å³) | Radius (Å) |
| --- | --- | --- | --- | --- | --- | --- | --- |
| Cs1 | 1 | 0.996 0.223 0.541 | 9 | 8.159 | +0.841 | 34.50 | 2.02 |
| Cs2 | 1 | 0.833 0.727 0.861 | 9 | 8.155 | +0.845 | 33.12 | 1.99 |
| Cs3 | 1 | 0.172 0.765 0.157 | 9 | 8.165 | +0.835 | 31.29 | 1.95 |
| Cs4 | 1 | 0.990 0.745 0.513 | 9 | 8.155 | +0.845 | 34.61 | 2.02 |
| Cs5 | 1 | 0.836 0.262 0.832 | 9 | 8.161 | +0.839 | 31.96 | 1.97 |
| Cs6 | 1 | 0.273 0.488 0.328 | 9 | 8.147 | +0.853 | 33.42 | 2.00 |
| Cs7 | 1 | 0.612 0.514 0.672 | 9 | 8.145 | +0.855 | 33.59 | 2.00 |
| Cs8 | 1 | 0.060 0.440 0.016 | 9 | 8.151 | +0.849 | 34.34 | 2.02 |
| Cs9 | 1 | 0.508 0.767 0.458 | 9 | 8.161 | +0.839 | 34.03 | 2.01 |
| Cs10 | 1 | 0.670 0.237 0.158 | 9 | 8.160 | +0.840 | 32.14 | 1.97 |
| Cs11 | 1 | 0.487 0.247 0.495 | 9 | 8.152 | +0.848 | 34.45 | 2.02 |
| Cs12 | 1 | 0.661 0.774 0.155 | 9 | 8.144 | +0.856 | 36.12 | 2.05 |
| Cs13 | 1 | 0.879 0.040 0.331 | 9 | 8.139 | +0.861 | 32.87 | 1.99 |
| Cs14 | 1 | 0.207 0.949 0.724 | 9 | 8.148 | +0.852 | 36.02 | 2.05 |
| Cs15 | 1 | 0.455 0.042 0.969 | 9 | 8.140 | +0.860 | 34.33 | 2.02 |
| Na1 | 1 | 0.193 0.220 0.181 | 7 | 6.129 | +0.871 | 8.52 | 1.27 |
| Na2 | 1 | 0.323 0.297 0.807 | 7 | 6.134 | +0.866 | 8.26 | 1.25 |
| Na3 | 1 | 0.343 0.690 0.870 | 7 | 6.126 | +0.874 | 8.54 | 1.27 |
| Nb1 | 1 | 0.660 0.985 0.684 | 13 | 10.447 | +2.553 | 11.74 | 1.41 |
| Nb2 | 1 | 0.821 0.502 0.332 | 13 | 10.449 | +2.551 | 11.73 | 1.41 |
| V1 | 1 | 0.022 0.013 0.990 | 13 | 10.841 | +2.159 | 7.69 | 1.22 |
| V2 | 1 | 0.499 0.500 0.004 | 13 | 10.841 | +2.159 | 7.75 | 1.23 |
| As | 1 | 0.160 0.485 0.677 | 15 | 12.290 | +2.710 | 8.10 | 1.25 |
| P | 1 | 0.346 0.015 0.303 | 5 | 1.301 | +3.699 | 3.17 | 0.91 |
| O1 | 1 | 0.614 0.482 0.313 | 6 | 7.258 | -1.258 | 18.02 | 1.63 |
| O2 | 1 | 0.959 0.518 0.681 | 6 | 7.314 | -1.314 | 16.88 | 1.59 |
| O3 | 1 | 0.368 0.421 0.107 | 6 | 7.188 | -1.188 | 18.43 | 1.64 |
| O4 | 1 | 0.872 0.707 0.318 | 6 | 7.265 | -1.265 | 17.64 | 1.62 |
| O5 | 1 | 0.205 0.556 0.778 | 6 | 7.331 | -1.331 | 18.39 | 1.64 |
| O6 | 1 | 0.700 0.465 0.003 | 6 | 7.169 | -1.169 | 17.15 | 1.60 |
| O7 | 1 | 0.199 0.291 0.678 | 6 | 7.329 | -1.329 | 16.56 | 1.58 |
| O8 | 1 | 0.108 0.832 0.959 | 6 | 7.184 | -1.184 | 18.48 | 1.64 |
| O9 | 1 | 0.812 0.442 0.459 | 6 | 7.277 | -1.277 | 18.87 | 1.65 |
| O10 | 1 | 0.280 0.560 0.573 | 6 | 7.315 | -1.315 | 18.68 | 1.65 |
| O11 | 1 | 0.129 0.143 0.906 | 6 | 7.189 | -1.189 | 16.71 | 1.59 |
| O12 | 1 | 0.972 0.385 0.240 | 6 | 7.274 | -1.274 | 18.53 | 1.64 |
| O13 | 1 | 0.229 0.152 0.347 | 6 | 7.572 | -1.572 | 17.65 | 1.62 |
| O14 | 1 | 0.684 0.972 0.551 | 6 | 7.276 | -1.276 | 18.40 | 1.64 |
| O15 | 1 | 0.820 0.014 0.986 | 6 | 7.157 | -1.157 | 17.31 | 1.60 |
| O16 | 1 | 0.513 0.028 0.328 | 6 | 7.569 | -1.569 | 16.52 | 1.58 |
| O17 | 1 | 0.871 0.973 0.700 | 6 | 7.257 | -1.257 | 17.75 | 1.62 |
| O18 | 1 | 0.033 0.064 0.104 | 6 | 7.181 | -1.181 | 17.88 | 1.62 |
| O19 | 1 | 0.565 0.174 0.728 | 6 | 7.265 | -1.265 | 18.70 | 1.65 |
| O20 | 1 | 0.456 0.431 0.902 | 6 | 7.190 | -1.190 | 18.05 | 1.63 |
| O21 | 1 | 0.266 0.861 0.344 | 6 | 7.568 | -1.568 | 18.22 | 1.63 |
| O22 | 1 | 0.535 0.830 0.756 | 6 | 7.287 | -1.287 | 19.03 | 1.66 |
| O23 | 1 | 0.469 0.696 0.003 | 6 | 7.175 | -1.175 | 16.64 | 1.58 |
| O24 | 1 | 0.377 0.019 0.191 | 6 | 7.569 | -1.569 | 16.04 | 1.56 |

For an error bar the charges were found again in r²SCAN with lighter settings: 500 eV, a 1×1×1 mesh, a grid of 120×120×200 points and no rVV10.

```
* Integrated atomic properties
# Integrable properties 1 to 4
# Id   cp   ncp   Name  Z   mult     Volume            Pop             Lap          electrons
  1    1    1      O    8   --   1.21658725E+02  9.22797484E+00  1.25391788E+00  7.26300668E+00
  2    2    2      O    8   --   1.13839914E+02  9.33083031E+00  3.93522305E-01  7.31453217E+00
  3    3    3      O    8   --   1.24305588E+02  9.13091869E+00 -1.08356732E+00  7.18295785E+00
  4    4    4      O    8   --   1.19110250E+02  9.24504382E+00  8.60575445E-01  7.26591075E+00
  5    5    5      O    8   --   1.24171303E+02  9.28785302E+00  6.88237079E-01  7.33555180E+00
  6    6    6      O    8   --   1.15625265E+02  9.16281180E+00  2.68108542E+00  7.16672722E+00
  7    7    7      O    8   --   1.11684584E+02  9.33298925E+00 -1.50374151E+00  7.32942564E+00
  8    8    8      O    8   --   1.24646192E+02  9.32056621E+00  1.14169620E-01  7.18193278E+00
  9    9    9      O    8   --   1.27199788E+02  9.26712389E+00  2.11459526E-01  7.27211490E+00
  10   10   10     O    8   --   1.25972351E+02  9.26759869E+00 -5.15143764E-01  7.31639967E+00
  11   11   11     O    8   --   1.12603848E+02  9.15440929E+00 -5.13305598E-01  7.18392852E+00
  12   12   12     O    8   --   1.24977069E+02  9.30080088E+00  5.80596505E-02  7.27130963E+00
  13   13   13     O    8   --   1.19111071E+02  9.54131013E+00  3.27494780E-01  7.57558630E+00
  14   14   14     O    8   --   1.24262639E+02  9.26028240E+00  7.32702600E-01  7.27263846E+00
  15   15   15     O    8   --   1.16785210E+02  9.11342097E+00  1.55668369E-01  7.15580052E+00
  16   16   16     O    8   --   1.11554058E+02  9.52144535E+00 -3.14232293E-01  7.56970455E+00
  17   17   17     O    8   --   1.19821312E+02  9.24226999E+00  8.35094595E-01  7.25958121E+00
  18   18   18     O    8   --   1.20613094E+02  9.17934514E+00 -6.52423776E-02  7.17684703E+00
  19   19   19     O    8   --   1.26146769E+02  9.24867043E+00  1.96753326E+00  7.26548843E+00
  20   20   20     O    8   --   1.21707024E+02  9.15221182E+00  4.16872394E-01  7.18475049E+00
  21   21   21     O    8   --   1.22940776E+02  9.56622910E+00  2.80738019E-01  7.57003516E+00
  22   22   22     O    8   --   1.28171977E+02  9.25349102E+00 -1.18565168E+00  7.28241943E+00
  23   23   23     O    8   --   1.12182228E+02  9.11520908E+00  5.85655793E-01  7.17285588E+00
  24   24   24     O    8   --   1.08241293E+02  9.56789547E+00 -5.10450117E-02  7.56637968E+00
  25   25   25     Na   11  --   5.76145063E+01  1.00232823E+01 -3.21953713E-01  6.12912061E+00
  26   26   26     Na   11  --   5.58966529E+01  9.97030930E+00 -2.03532725E-01  6.13415815E+00
  27   27   27     Na   11  --   5.78088555E+01  1.03597575E+01 -4.54903194E-01  6.12655975E+00
  28   28   28     P    15  --   2.15317699E+01  1.09491559E+01  9.07063207E-01  1.31082866E+00
  29   29   29     V    23  --   5.21651405E+01  1.98641587E+01  6.44903977E-01  1.08566184E+01
  30   30   30     V    23  --   5.25477180E+01  2.44061356E+01 -2.71735081E+00  1.08573154E+01
  31   31   31     As   33  --   5.48001162E+01  2.89410684E+01  4.30141474E-01  1.22939067E+01
  32   32   32     Nb   41  --   7.93442610E+01  3.80772275E+01 -3.18315182E+00  1.04535016E+01
  33   33   33     Nb   41  --   7.90720421E+01  3.68316401E+01 -7.57666164E-01  1.04521424E+01
  34   34   34     Cs   55  --   2.32988601E+02  5.22219796E+01  8.54569450E-01  8.16018576E+00
  35   35   35     Cs   55  --   2.23641258E+02  5.38000113E+01 -1.66766821E-01  8.15470263E+00
  36   36   36     Cs   55  --   2.11248532E+02  5.17914720E+01 -1.08911713E+00  8.16520222E+00
  37   37   37     Cs   55  --   2.33666792E+02  5.16383181E+01 -1.21777159E-01  8.15562524E+00
  38   38   38     Cs   55  --   2.15830342E+02  5.13777410E+01 -6.12098523E-02  8.16098633E+00
  39   39   39     Cs   55  --   2.25004575E+02  5.13538579E+01  2.84277832E-01  8.13741756E+00
  40   40   40     Cs   55  --   2.26282682E+02  5.15983893E+01 -1.16117920E-01  8.13555677E+00
  41   41   41     Cs   55  --   2.31514918E+02  5.30704501E+01 -9.47741137E-01  8.14854318E+00
  42   42   42     Cs   55  --   2.29883419E+02  5.34440326E+01  9.96639798E-01  8.16170865E+00
  43   43   43     Cs   55  --   2.17090891E+02  5.14059841E+01 -1.15116278E-01  8.16056255E+00
  44   44   44     Cs   55  --   2.32615373E+02  5.21102163E+01 -1.53807828E+00  8.15297963E+00
  45   45   45     Cs   55  --   2.43975774E+02  5.35460688E+01  6.21359706E-02  8.14368840E+00
  46   46   46     Cs   55  --   2.21398387E+02  5.19340493E+01 -8.12433322E-01  8.13165125E+00
  47   47   47     Cs   55  --   2.43042057E+02  5.50332946E+01  2.31385966E+00  8.14320235E+00
  48   48   48     Cs   55  --   2.31520516E+02  5.33914314E+01 -2.17532230E-01  8.13795197E+00
------------------------------------------------------------------------------------------------
  Sum                            6.80781751E+03  1.19993073E+03 -8.72568684E-12  3.72000001E+02
```

critic2 took 10.8 s, reading the grids included, with 16 threads (Intel(R) Xeon(R) Processor @ 2.80GHz).

Then they were found with those settings in the hybrid HSE06.

```
       N       E                     dE             d eps       ncg     rms          rms(c)
DAV:   1    -0.379554026174E+03   -0.37955E+03   -0.85513E+00   640   0.151E+01    0.468E+01
DAV:   2    -0.379527747554E+03    0.26279E-01   -0.59753E-01   800   0.538E+00    0.416E+01
DAV:   3    -0.379535547014E+03   -0.77995E-02   -0.10047E-01   832   0.189E+00    0.324E+01
DAV:   4    -0.379528822412E+03    0.67246E-02   -0.18795E-02   720   0.668E-01    0.247E+01
DAV:   5    -0.379528809519E+03    0.12893E-04   -0.95804E-03   640   0.483E-01    0.186E+01
DAV:   6    -0.379528691480E+03    0.11804E-03   -0.12963E-03   400   0.305E-01    0.140E+01
DAV:   7    -0.379528754714E+03   -0.63234E-04   -0.16669E-03   368   0.242E-01    0.107E+01
DAV:   8    -0.379528927702E+03   -0.17299E-03   -0.83326E-04   320   0.228E-01    0.811E+00
DAV:   9    -0.379529058194E+03   -0.13049E-03   -0.68997E-04   288   0.199E-01    0.621E+00
DAV:  10    -0.379529175948E+03   -0.11775E-03   -0.54296E-04   272   0.216E-01    0.475E+00
DAV:  11    -0.379529294617E+03   -0.11867E-03   -0.68234E-04   304   0.172E-01    0.364E+00
DAV:  12    -0.379529382056E+03   -0.87439E-04   -0.34241E-04   272   0.173E-01    0.280E+00
DAV:  13    -0.379529446142E+03   -0.64087E-04   -0.27493E-04   272   0.135E-01    0.218E+00
DAV:  14    -0.379529493750E+03   -0.47607E-04   -0.21627E-04   272   0.143E-01
   1 F= -.37952949E+03 E0= -.37952949E+03  d E =-.361218E-13
```

```
* Integrated atomic properties
# Integrable properties 1 to 4
# Id   cp   ncp   Name  Z   mult     Volume            Pop             Lap          electrons
  1    1    1      O    8   --   1.22243601E+02  9.24809407E+00  1.23239076E+00  7.28286102E+00
  2    2    2      O    8   --   1.14482042E+02  9.35075130E+00  3.18419867E-01  7.33474789E+00
  3    3    3      O    8   --   1.24612252E+02  9.14929299E+00 -8.96054682E-01  7.20142617E+00
  4    4    4      O    8   --   1.19688601E+02  9.26526854E+00  8.42461303E-01  7.28587940E+00
  5    5    5      O    8   --   1.24590985E+02  9.30391620E+00  6.69903306E-01  7.35211764E+00
  6    6    6      O    8   --   1.16047082E+02  9.18291273E+00  3.12707869E+00  7.18692327E+00
  7    7    7      O    8   --   1.12168695E+02  9.35098903E+00 -1.46405730E+00  7.34775267E+00
  8    8    8      O    8   --   1.24924864E+02  9.33855256E+00  2.12688123E-01  7.19998317E+00
  9    9    9      O    8   --   1.27787730E+02  9.28793820E+00  2.58529592E-01  7.29273543E+00
  10   10   10     O    8   --   1.26605174E+02  9.28751603E+00 -5.15670122E-01  7.33668819E+00
  11   11   11     O    8   --   1.12926976E+02  9.17380291E+00 -3.86939187E-01  7.20327047E+00
  12   12   12     O    8   --   1.25480941E+02  9.31948960E+00  6.72794311E-02  7.28987980E+00
  13   13   13     O    8   --   1.19156451E+02  9.54285510E+00  2.91396961E-01  7.57680898E+00
  14   14   14     O    8   --   1.24856593E+02  9.28162039E+00  5.94830028E-01  7.29390997E+00
  15   15   15     O    8   --   1.17232679E+02  9.13340142E+00  2.01705571E-01  7.17573285E+00
  16   16   16     O    8   --   1.11731427E+02  9.52454031E+00 -2.74589314E-01  7.57238348E+00
  17   17   17     O    8   --   1.20417148E+02  9.26260186E+00  9.13756133E-01  7.27987562E+00
  18   18   18     O    8   --   1.20940364E+02  9.19848053E+00 -1.39098728E-02  7.19594273E+00
  19   19   19     O    8   --   1.26608363E+02  9.26671409E+00  1.99164799E+00  7.28363283E+00
  20   20   20     O    8   --   1.21931911E+02  9.16911711E+00  3.05649400E-01  7.20176989E+00
  21   21   21     O    8   --   1.23084131E+02  9.56933037E+00  2.75214051E-01  7.57276462E+00
  22   22   22     O    8   --   1.28637390E+02  9.27172010E+00 -1.21521617E+00  7.30077196E+00
  23   23   23     O    8   --   1.12475792E+02  9.13353230E+00  4.82289289E-01  7.19126732E+00
  24   24   24     O    8   --   1.08360000E+02  9.57034318E+00 -9.13856937E-02  7.56846806E+00
  25   25   25     Na   11  --   5.78293302E+01  1.00239837E+01 -3.17881976E-01  6.12982274E+00
  26   26   26     Na   11  --   5.60627095E+01  9.97097007E+00 -2.05122197E-01  6.13497020E+00
  27   27   27     Na   11  --   5.79838109E+01  1.03604872E+01 -4.19052253E-01  6.12737062E+00
  28   28   28     P    15  --   2.15409399E+01  1.09601135E+01  8.88002019E-01  1.32156612E+00
  29   29   29     V    23  --   5.18711469E+01  1.98051414E+01  5.81884023E-01  1.07969888E+01
  30   30   30     V    23  --   5.22595868E+01  2.43488934E+01 -2.96153321E+00  1.07979077E+01
  31   31   31     As   33  --   5.34132469E+01  2.88862102E+01  4.31239901E-01  1.22374466E+01
  32   32   32     Nb   41  --   7.83563391E+01  3.80172093E+01 -3.25172873E+00  1.03934425E+01
  33   33   33     Nb   41  --   7.81047929E+01  3.67720068E+01 -7.98735189E-01  1.03926011E+01
  34   34   34     Cs   55  --   2.32609925E+02  5.22135764E+01  8.07129941E-01  8.15220702E+00
  35   35   35     Cs   55  --   2.23044673E+02  5.37924179E+01 -1.31026520E-01  8.14725860E+00
  36   36   36     Cs   55  --   2.10635697E+02  5.17835672E+01 -1.10376356E+00  8.15706363E+00
  37   37   37     Cs   55  --   2.33227332E+02  5.16300738E+01  6.95509109E-02  8.14779652E+00
  38   38   38     Cs   55  --   2.15249072E+02  5.13699148E+01 -5.63563276E-02  8.15336929E+00
  39   39   39     Cs   55  --   2.24698609E+02  5.13475171E+01  3.84031519E-01  8.13115601E+00
  40   40   40     Cs   55  --   2.25931877E+02  5.15915403E+01 -4.99110755E-02  8.12932159E+00
  41   41   41     Cs   55  --   2.31124905E+02  5.30631044E+01 -1.14037131E+00  8.14142234E+00
  42   42   42     Cs   55  --   2.29383381E+02  5.34358831E+01  1.04356659E+00  8.15368585E+00
  43   43   43     Cs   55  --   2.16486215E+02  5.13979586E+01 -1.03147287E-01  8.15237139E+00
  44   44   44     Cs   55  --   2.32175171E+02  5.21019476E+01 -1.54800012E+00  8.14506790E+00
  45   45   45     Cs   55  --   2.43704683E+02  5.35379603E+01  1.04513408E-01  8.13556810E+00
  46   46   46     Cs   55  --   2.21111342E+02  5.19276437E+01 -7.99109779E-01  8.12531899E+00
  47   47   47     Cs   55  --   2.42845418E+02  5.50268787E+01  2.09520227E+00  8.13749822E+00
  48   48   48     Cs   55  --   2.31176116E+02  5.33844490E+01 -4.46799193E-01  8.13118572E+00
------------------------------------------------------------------------------------------------
  Sum                            6.80781751E+03  1.19993223E+03  1.17700294E-11  3.72000001E+02
```

The error bar is the root of the sum of the squares of the two changes in each element's mean. It covers the settings and the choice between these two functionals, and not the choice of how to divide space.

| Element | First run (e) | Lighter settings (e) | HSE06 (e) | ± |
| --- | --- | --- | --- | --- |
| Cs | +0.848 | +0.850 | +0.857 | 0.008 |
| Na | +0.870 | +0.870 | +0.869 | 0.001 |
| Nb | +2.552 | +2.547 | +2.607 | 0.060 |
| V | +2.159 | +2.143 | +2.203 | 0.062 |
| As | +2.710 | +2.706 | +2.763 | 0.057 |
| P | +3.699 | +3.689 | +3.678 | 0.015 |
| O | -1.298 | -1.297 | -1.314 | 0.016 |

Hirshfeld's rule divides space otherwise. It shares the density at each point among the atoms in proportion to their free, neutral densities, and usually gives smaller charges. Here it was applied to the smooth valence density of the first run.

```
* Integrated atomic properties
# Integrable properties 1 to 4
# Id   cp   ncp   Name  Z   mult     Volume            Pop             Lap          electrons
  1    1    1      O    8   --   7.10284212E+01  8.45165466E+00 -2.17617906E+00  6.46105800E+00
  2    2    2      O    8   --   6.91583938E+01  8.39757232E+00 -2.18889185E+00  6.43494096E+00
  3    3    3      O    8   --   7.03917386E+01  8.39880173E+00 -2.03173233E+00  6.39432830E+00
  4    4    4      O    8   --   7.05632050E+01  8.45337194E+00 -2.18659072E+00  6.46173762E+00
  5    5    5      O    8   --   6.99833133E+01  8.34053974E+00 -2.25157834E+00  6.39334039E+00
  6    6    6      O    8   --   6.95416178E+01  8.41169918E+00 -1.97097697E+00  6.41925281E+00
  7    7    7      O    8   --   6.76973145E+01  8.38161798E+00 -2.22250328E+00  6.42628766E+00
  8    8    8      O    8   --   7.08787129E+01  8.38128676E+00 -2.03632460E+00  6.39299684E+00
  9    9    9      O    8   --   7.25515050E+01  8.50835955E+00 -2.19037939E+00  6.46330973E+00
  10   10   10     O    8   --   7.24153347E+01  8.38800980E+00 -2.18116615E+00  6.42713885E+00
  11   11   11     O    8   --   6.72043260E+01  8.37296817E+00 -2.04206329E+00  6.40749797E+00
  12   12   12     O    8   --   7.10064663E+01  8.44371157E+00 -2.20175435E+00  6.44184468E+00
  13   13   13     O    8   --   6.72154380E+01  8.42401338E+00 -2.60592229E+00  6.36634307E+00
  14   14   14     O    8   --   7.17217675E+01  8.45132562E+00 -2.17997233E+00  6.46735439E+00
  15   15   15     O    8   --   7.03449905E+01  8.43148292E+00 -1.98289441E+00  6.40801681E+00
  16   16   16     O    8   --   6.60516446E+01  8.40725225E+00 -2.56898864E+00  6.38141204E+00
  17   17   17     O    8   --   7.10638727E+01  8.47406342E+00 -2.16599293E+00  6.46453693E+00
  18   18   18     O    8   --   6.96760051E+01  8.38362010E+00 -2.04783085E+00  6.39110962E+00
  19   19   19     O    8   --   7.12469140E+01  8.43611233E+00 -2.19251327E+00  6.43575390E+00
  20   20   20     O    8   --   6.92082287E+01  8.35169821E+00 -2.04431412E+00  6.37962216E+00
  21   21   21     O    8   --   6.90851403E+01  8.37775036E+00 -2.55856592E+00  6.37166048E+00
  22   22   22     O    8   --   7.13473544E+01  8.43570403E+00 -2.20586007E+00  6.45389924E+00
  23   23   23     O    8   --   6.76759822E+01  8.37250957E+00 -2.00838644E+00  6.40216523E+00
  24   24   24     O    8   --   6.42122806E+01  8.42107659E+00 -2.59565395E+00  6.36951484E+00
  25   25   25     Na   11  --   1.10926013E+02  1.07511989E+01  1.35654450E+00  6.76829565E+00
  26   26   26     Na   11  --   1.09974271E+02  1.07025070E+01  1.40275222E+00  6.78511063E+00
  27   27   27     Na   11  --   1.13210998E+02  1.06968006E+01  1.34456810E+00  6.76201555E+00
  28   28   28     P    15  --   1.06271479E+02  1.47664392E+01  5.60299744E+00  4.68173830E+00
  29   29   29     V    23  --   1.43596158E+02  2.23694554E+01  3.66777054E+00  1.25754666E+01
  30   30   30     V    23  --   1.44607645E+02  2.52780559E+01  3.58837999E+00  1.25646655E+01
  31   31   31     As   33  --   1.29026748E+02  3.16261931E+01  3.92182258E+00  1.43735381E+01
  32   32   32     Nb   41  --   1.79366119E+02  4.10299435E+01  4.26575848E+00  1.22900435E+01
  33   33   33     Nb   41  --   1.78193874E+02  3.93177547E+01  4.26405948E+00  1.22969986E+01
  34   34   34     Cs   55  --   2.67015418E+02  5.27953241E+01  1.53414545E+00  8.61227551E+00
  35   35   35     Cs   55  --   2.58903820E+02  5.38509189E+01  1.59741172E+00  8.60823376E+00
  36   36   36     Cs   55  --   2.47759484E+02  5.29963854E+01  1.69331641E+00  8.63334167E+00
  37   37   37     Cs   55  --   2.71375240E+02  5.29799649E+01  1.50542124E+00  8.60859545E+00
  38   38   38     Cs   55  --   2.49755149E+02  5.28020078E+01  1.64741108E+00  8.62490308E+00
  39   39   39     Cs   55  --   2.61365729E+02  5.32618098E+01  1.57255533E+00  8.59081490E+00
  40   40   40     Cs   55  --   2.62280992E+02  5.42384066E+01  1.62853226E+00  8.58902818E+00
  41   41   41     Cs   55  --   2.59139608E+02  5.32437775E+01  1.52061706E+00  8.54061936E+00
  42   42   42     Cs   55  --   2.67490330E+02  1.08934732E+02  1.57878060E+00  8.63195867E+00
  43   43   43     Cs   55  --   2.52315131E+02  5.28642840E+01  1.64654636E+00  8.62127827E+00
  44   44   44     Cs   55  --   2.69035563E+02  5.83326284E+01  1.53616593E+00  8.60740540E+00
  45   45   45     Cs   55  --   2.68568629E+02  5.36602268E+01  1.36862397E+00  8.54447072E+00
  46   46   46     Cs   55  --   2.57926061E+02  5.28875075E+01  1.57227382E+00  8.58655835E+00
  47   47   47     Cs   55  --   2.71739838E+02  5.29222124E+01  1.50481923E+00  8.55595404E+00
  48   48   48     Cs   55  --   2.56703242E+02  5.27005533E+01  1.51576174E+00  8.53156817E+00
------------------------------------------------------------------------------------------------
  Sum                            6.80781751E+03  1.26690529E+03 -3.70903752E-10  3.72000000E+02
```

critic2 took 68.1 s, reading the grids included, with 16 threads (AMD EPYC).

| Element | Valence | Mean N | Hirshfeld charge (e) | Bader charge (e) |
| --- | --- | --- | --- | --- |
| Cs | 9 | 8.592 | +0.408 | +0.848 |
| Na | 7 | 6.772 | +0.228 | +0.870 |
| Nb | 13 | 12.293 | +0.707 | +2.552 |
| V | 13 | 12.570 | +0.430 | +2.159 |
| As | 15 | 14.373 | +0.627 | +2.710 |
| P | 5 | 4.682 | +0.318 | +3.699 |
| O | 6 | 6.417 | -0.417 | -1.298 |

The nominal charges are oxidation states that were assumed with the composition, and not calculated, so they need not be this structure's. Against them the mean Bader charges are Cs +0.85 for +1 (85%), Na +0.87 for +1 (87%), Nb +2.55 for +5 (51%), V +2.16 for +5 (43%), As +2.71 for +5 (54%), P +3.70 for +5 (74%) and O -1.30 for -2 (65%).

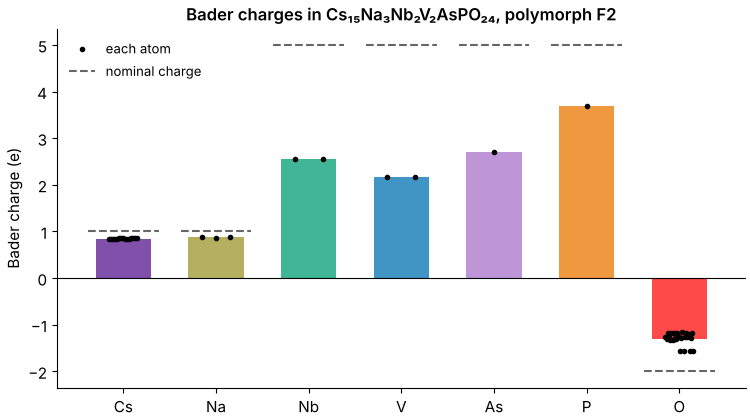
Ordering F2-1 (P1). The Bader charge of each atom (dots) and each element's mean (bars), with the assumed nominal charges (dashed).

Neighbours are pairs with no third atom in the sphere that they span, and within 1.2 times either atom's nearest distance, with each distance scaled by the two covalent radii. A contact with under a fifth of the density of the densest one between the same elements is left out, as is one whose line dips twice. Along each pair's straight line the density of all electrons was interpolated, and its least value found. That lies close to the bond critical point of an unbent bond. It is low where closed shells touch, and higher where electrons are shared. Its place divides the distance into two radii.

| Pair | Distance (Å) | In the cell | Least density (e/Å³) | First radius (Å) | Second radius (Å) |
| --- | --- | --- | --- | --- | --- |
| P–O16 | 1.549 | 1 | 1.475 | 0.62 | 0.93 |
| P–O21 | 1.550 | 1 | 1.477 | 0.62 | 0.93 |
| P–O13 | 1.553 | 1 | 1.465 | 0.62 | 0.93 |
| P–O24 | 1.558 | 1 | 1.449 | 0.62 | 0.93 |
| V1–O15 | 1.710 | 1 | 1.367 | 0.87 | 0.84 |
| V2–O6 | 1.713 | 1 | 1.353 | 0.87 | 0.84 |
| V2–O23 | 1.715 | 1 | 1.351 | 0.87 | 0.84 |
| V2–O20 | 1.718 | 1 | 1.338 | 0.88 | 0.84 |
| V1–O18 | 1.720 | 1 | 1.330 | 0.88 | 0.84 |
| V1–O11 | 1.722 | 1 | 1.317 | 0.88 | 0.84 |
| V1–O8 | 1.722 | 1 | 1.321 | 0.88 | 0.84 |
| V2–O3 | 1.723 | 1 | 1.317 | 0.88 | 0.84 |
| As–O10 | 1.697 | 1 | 1.356 | 0.81 | 0.88 |
| As–O2 | 1.700 | 1 | 1.345 | 0.82 | 0.88 |
| As–O5 | 1.705 | 1 | 1.328 | 0.82 | 0.89 |
| As–O7 | 1.709 | 1 | 1.317 | 0.82 | 0.89 |
| Nb2–O1 | 1.847 | 1 | 1.236 | 0.98 | 0.87 |
| Nb1–O17 | 1.848 | 1 | 1.231 | 0.98 | 0.87 |
| Nb1–O19 | 1.848 | 1 | 1.232 | 0.98 | 0.87 |
| Nb2–O4 | 1.851 | 1 | 1.223 | 0.98 | 0.87 |
| Nb2–O12 | 1.854 | 1 | 1.210 | 0.98 | 0.87 |
| Nb1–O14 | 1.858 | 1 | 1.200 | 0.98 | 0.87 |
| Nb2–O9 | 1.861 | 1 | 1.193 | 0.99 | 0.87 |
| Nb1–O22 | 1.863 | 1 | 1.181 | 0.99 | 0.88 |
| Na3–O5 | 2.320 | 1 | 0.135 | 1.04 | 1.28 |
| Na3–O22 | 2.326 | 1 | 0.143 | 1.05 | 1.28 |
| Na1–O24 | 2.332 | 1 | 0.147 | 1.05 | 1.28 |
| Na2–O7 | 2.354 | 1 | 0.141 | 1.06 | 1.29 |
| Na2–O5 | 2.519 | 1 | 0.098 | 1.11 | 1.41 |
| Cs6–O1 | 2.821 | 1 | 0.166 | 1.55 | 1.27 |
| Cs9–O10 | 2.833 | 1 | 0.154 | 1.56 | 1.27 |
| Cs1–O9 | 2.864 | 1 | 0.153 | 1.58 | 1.29 |
| Cs9–O14 | 2.902 | 1 | 0.143 | 1.60 | 1.31 |
| Cs13–O4 | 2.905 | 1 | 0.141 | 1.60 | 1.31 |
| Cs3–O23 | 2.911 | 1 | 0.143 | 1.60 | 1.31 |
| Cs9–O16 | 2.915 | 1 | 0.144 | 1.60 | 1.31 |
| Cs14–O17 | 2.945 | 1 | 0.131 | 1.62 | 1.33 |
| Cs6–O13 | 2.957 | 1 | 0.128 | 1.63 | 1.33 |
| Cs3–O4 | 2.969 | 1 | 0.128 | 1.63 | 1.34 |
| Cs3–O24 | 2.969 | 1 | 0.129 | 1.60 | 1.37 |
| Cs7–O2 | 2.970 | 1 | 0.115 | 1.63 | 1.34 |
| Cs7–O22 | 2.990 | 1 | 0.123 | 1.64 | 1.35 |
| Cs1–O13 | 2.993 | 1 | 0.118 | 1.65 | 1.35 |
| Cs1–O7 | 2.993 | 1 | 0.128 | 1.62 | 1.38 |
| Cs11–O16 | 3.026 | 1 | 0.114 | 1.66 | 1.36 |
| Cs9–O21 | 3.030 | 1 | 0.115 | 1.64 | 1.39 |
| Cs10–O16 | 3.037 | 1 | 0.116 | 1.67 | 1.37 |
| Cs14–O7 | 3.051 | 1 | 0.098 | 1.68 | 1.37 |
| Cs4–O2 | 3.052 | 1 | 0.111 | 1.65 | 1.40 |
| Cs15–O24 | 3.053 | 1 | 0.098 | 1.68 | 1.37 |
| Cs4–O21 | 3.054 | 1 | 0.103 | 1.68 | 1.37 |
| Cs11–O7 | 3.065 | 1 | 0.109 | 1.66 | 1.41 |
| Cs5–O2 | 3.081 | 1 | 0.110 | 1.66 | 1.42 |
| Cs10–O24 | 3.087 | 1 | 0.105 | 1.67 | 1.42 |
| Cs2–O2 | 3.088 | 1 | 0.103 | 1.67 | 1.42 |
| Cs3–O21 | 3.099 | 1 | 0.101 | 1.67 | 1.43 |
| Cs13–O16 | 3.103 | 1 | 0.090 | 1.71 | 1.40 |
| Cs12–O24 | 3.111 | 1 | 0.101 | 1.68 | 1.43 |
| Cs4–O10 | 3.188 | 1 | 0.087 | 1.72 | 1.47 |
| Cs13–O13 | 3.200 | 1 | 0.086 | 1.73 | 1.47 |
| Cs1–O2 | 3.233 | 1 | 0.083 | 1.75 | 1.49 |
| Cs11–O10 | 3.236 | 1 | 0.079 | 1.75 | 1.49 |
| Cs6–O21 | 3.258 | 1 | 0.071 | 1.79 | 1.47 |
| Cs5–O7 | 3.267 | 1 | 0.078 | 1.76 | 1.50 |
| Cs12–O16 | 3.291 | 1 | 0.075 | 1.78 | 1.51 |
| Cs2–O5 | 3.350 | 1 | 0.064 | 1.81 | 1.54 |
| Cs7–O5 | 3.367 | 1 | 0.067 | 1.82 | 1.55 |
| Cs9–Nb2 | 3.569 | 1 | 0.064 | 1.89 | 1.68 |
| Cs15–V1 | 3.605 | 1 | 0.055 | 1.91 | 1.69 |
| Cs3–Cs6 | 3.659 | 1 | 0.065 | 1.83 | 1.83 |
| Cs4–Cs6 | 3.759 | 1 | 0.053 | 1.88 | 1.88 |
| Cs3–Cs8 | 3.775 | 1 | 0.053 | 1.89 | 1.89 |
| Cs10–Cs13 | 3.775 | 1 | 0.051 | 1.89 | 1.89 |
| Cs1–Cs13 | 3.777 | 1 | 0.051 | 1.89 | 1.89 |
| Cs14–Cs2 | 3.798 | 1 | 0.048 | 1.90 | 1.90 |
| Cs13–Cs3 | 3.805 | 1 | 0.046 | 1.90 | 1.90 |
| Cs11–Cs7 | 3.822 | 1 | 0.046 | 1.91 | 1.91 |
| Cs15–Cs5 | 3.834 | 1 | 0.045 | 1.92 | 1.92 |
| Cs10–Cs8 | 3.835 | 1 | 0.045 | 1.92 | 1.92 |
| Cs13–Cs4 | 3.904 | 1 | 0.038 | 1.95 | 1.95 |
| Cs11–Cs13 | 3.905 | 1 | 0.039 | 1.95 | 1.95 |
| Cs11–Cs6 | 3.909 | 1 | 0.038 | 1.95 | 1.95 |
| Cs15–Cs3 | 3.931 | 1 | 0.035 | 1.97 | 1.97 |
| Cs6–Cs9 | 3.949 | 1 | 0.036 | 1.97 | 1.97 |
| Cs5–Cs7 | 3.950 | 1 | 0.035 | 1.98 | 1.98 |
| Cs4–Cs7 | 3.963 | 1 | 0.035 | 1.98 | 1.98 |
| Cs5–Cs8 | 3.979 | 1 | 0.034 | 1.99 | 1.99 |
| Cs13–Cs9 | 4.000 | 1 | 0.032 | 2.00 | 2.00 |
| Cs1–Cs5 | 4.012 | 1 | 0.032 | 2.01 | 2.01 |
| Cs7–Cs9 | 4.012 | 1 | 0.033 | 2.01 | 2.01 |
| Cs1–Cs11 | 4.019 | 1 | 0.032 | 2.01 | 2.01 |
| Cs10–Cs12 | 4.036 | 1 | 0.030 | 2.02 | 2.02 |
| Cs10–Cs15 | 4.039 | 1 | 0.030 | 2.02 | 2.02 |
| Cs1–Cs6 | 4.041 | 1 | 0.030 | 2.02 | 2.02 |
| Cs14–Cs5 | 4.071 | 1 | 0.028 | 2.04 | 2.04 |
| Cs12–Cs2 | 4.073 | 1 | 0.028 | 2.04 | 2.04 |
| Cs2–Cs5 | 4.081 | 1 | 0.029 | 2.04 | 2.04 |
| Cs2–Cs8 | 4.089 | 1 | 0.027 | 2.04 | 2.04 |
| Cs1–Cs7 | 4.105 | 1 | 0.027 | 2.05 | 2.05 |
| Cs12–Cs3 | 4.123 | 1 | 0.026 | 2.06 | 2.06 |
| Cs15–Cs2 | 4.123 | 1 | 0.025 | 2.06 | 2.06 |
| Cs2–Cs7 | 4.148 | 1 | 0.025 | 2.07 | 2.07 |
| Cs12–Cs9 | 4.166 | 1 | 0.023 | 2.08 | 2.08 |
| Cs1–Cs4 | 4.191 | 1 | 0.023 | 2.10 | 2.10 |
| Cs12–Cs15 | 4.196 | 1 | 0.022 | 2.10 | 2.10 |
| Cs1–Cs14 | 4.218 | 1 | 0.024 | 2.11 | 2.11 |
| Cs12–Cs13 | 4.229 | 1 | 0.021 | 2.11 | 2.11 |
| Cs4–Cs9 | 4.230 | 1 | 0.023 | 2.12 | 2.12 |
| Cs14–Cs9 | 4.250 | 1 | 0.021 | 2.12 | 2.12 |
| Cs12–Cs3 | 4.310 | 1 | 0.019 | 2.15 | 2.15 |
| Cs14–Cs4 | 4.338 | 1 | 0.018 | 2.17 | 2.17 |
| Cs12–Cs6 | 4.357 | 1 | 0.017 | 2.18 | 2.18 |
| Cs12–Cs8 | 4.436 | 1 | 0.015 | 2.22 | 2.22 |
| Cs7–Na2 | 3.301 | 1 | 0.032 | 1.98 | 1.32 |
| Cs13–Na1 | 3.342 | 1 | 0.030 | 2.01 | 1.34 |
| Cs6–Na1 | 3.352 | 1 | 0.030 | 2.01 | 1.34 |
| Cs8–Na1 | 3.417 | 1 | 0.027 | 2.05 | 1.37 |
| Cs8–Na2 | 3.422 | 1 | 0.028 | 2.05 | 1.37 |
| Cs14–Na3 | 3.437 | 1 | 0.026 | 2.06 | 1.37 |
| Cs7–Na3 | 3.453 | 1 | 0.027 | 2.07 | 1.38 |
| Cs8–Na3 | 3.507 | 1 | 0.022 | 2.10 | 1.40 |
| Cs14–Na2 | 3.523 | 1 | 0.026 | 2.11 | 1.41 |
| Cs15–Na2 | 3.563 | 1 | 0.022 | 2.14 | 1.43 |
| Cs15–Na1 | 3.572 | 1 | 0.021 | 2.14 | 1.43 |
| Cs15–Na3 | 3.641 | 1 | 0.021 | 2.18 | 1.46 |

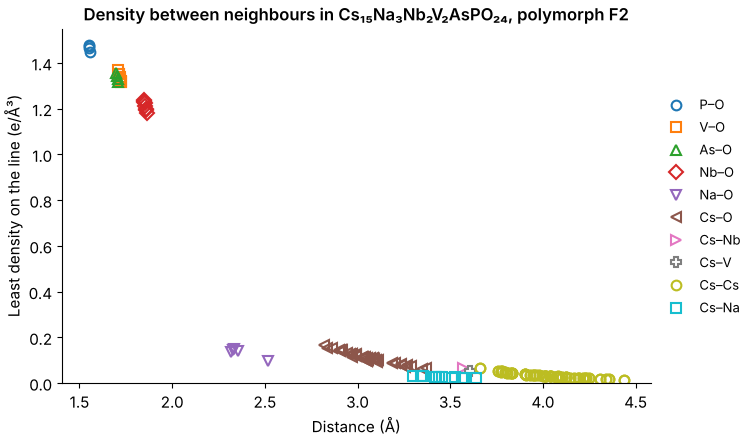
Ordering F2-1 (P1). The least electron density on the straight line between each pair of neighbours, against their distance.

This is the density in e/Å³ along the densest contact of each pair of elements, against the share of the way from the first atom to the second.

| Share | P–O, 1.55 Å | V–O, 1.71 Å | As–O, 1.70 Å | Nb–O, 1.85 Å | Na–O, 2.33 Å | Cs–O, 2.82 Å | Cs–Nb, 3.57 Å | Cs–V, 3.60 Å | Cs–Cs, 3.66 Å | Cs–Na, 3.30 Å |
| --- | --- | --- | --- | --- | --- | --- | --- | --- | --- | --- |
| 0.15 | 42 | 20.9 | 72.4 | 58.3 | 11.2 | 22.3 | 7.94 | 7.57 | 7.04 | 11.5 |
| 0.20 | 16.3 | 12.5 | 33.7 | 15 | 4.58 | 6.16 | 2.25 | 2.19 | 2.1 | 3.03 |
| 0.25 | 6.14 | 9.17 | 13.7 | 7.12 | 1.83 | 2.35 | 1.15 | 1.12 | 1.1 | 1.45 |
| 0.30 | 2.69 | 5.92 | 5.63 | 4.84 | 0.746 | 1.33 | 0.626 | 0.607 | 0.599 | 0.838 |
| 0.35 | 1.67 | 3.6 | 2.7 | 3.29 | 0.33 | 0.822 | 0.324 | 0.308 | 0.308 | 0.463 |
| 0.40 | 1.48 | 2.26 | 1.69 | 2.2 | 0.181 | 0.495 | 0.167 | 0.155 | 0.156 | 0.245 |
| 0.45 | 1.55 | 1.6 | 1.39 | 1.56 | 0.147 | 0.298 | 0.0944 | 0.0845 | 0.0863 | 0.128 |
| 0.50 | 1.75 | 1.37 | 1.38 | 1.28 | 0.179 | 0.196 | 0.0673 | 0.0584 | 0.0654 | 0.0687 |
| 0.55 | 2.06 | 1.44 | 1.53 | 1.26 | 0.265 | 0.166 | 0.0664 | 0.0557 | 0.0826 | 0.0413 |
| 0.60 | 2.48 | 1.75 | 1.85 | 1.48 | 0.422 | 0.204 | 0.088 | 0.0685 | 0.148 | 0.0324 |
| 0.65 | 3.07 | 2.3 | 2.31 | 1.95 | 0.703 | 0.324 | 0.153 | 0.101 | 0.296 | 0.0415 |
| 0.70 | 3.84 | 3.12 | 3 | 2.69 | 1.21 | 0.586 | 0.346 | 0.183 | 0.584 | 0.0942 |
| 0.75 | 4.82 | 4.26 | 3.94 | 3.79 | 2.09 | 1.14 | 0.947 | 0.477 | 1.09 | 0.289 |
| 0.80 | 5.98 | 5.67 | 5.11 | 5.25 | 3.54 | 2.24 | 2.57 | 1.62 | 2.09 | 1 |
| 0.85 | 8.49 | 7.67 | 6.94 | 7.11 | 5.63 | 4.21 | 5.78 | 5.49 | 7.04 | 3.65 |

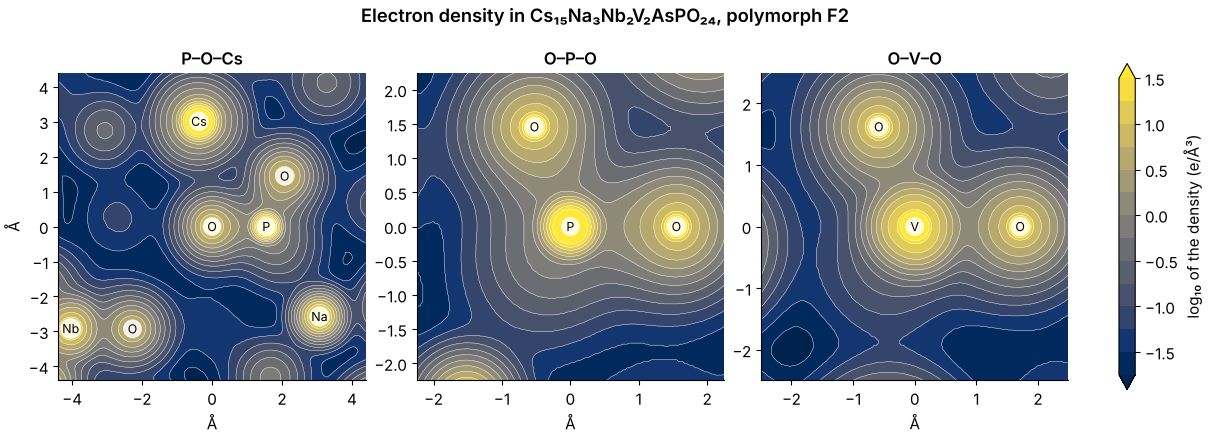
Ordering F2-1 (P1). The density of all electrons in planes through P–O–Cs, O–P–O and O–V–O, with contours a quarter of a decade apart. Atoms within 0.35 Å of a plane are labelled.

The electron localisation function, ELF, is near 1 where electrons pair, 0.5 in a uniform gas, and near 0 between closed shells. It was found from the smooth valence orbitals on a grid of 54×54×90 points, so it is only qualitative near a nucleus, and means nothing inside the cores. These are its values along the same lines.

| Share | P–O | V–O | As–O | Nb–O | Na–O | Cs–O | Cs–Nb | Cs–V | Cs–Cs | Cs–Na |
| --- | --- | --- | --- | --- | --- | --- | --- | --- | --- | --- |
| 0.25 | 0.31 | 0.74 | 0.44 | 0.79 | 0.33 | 0.87 | 0.89 | 0.90 | 0.91 | 0.90 |
| 0.30 | 0.53 | 0.70 | 0.54 | 0.78 | 0.28 | 0.89 | 0.85 | 0.87 | 0.88 | 0.90 |
| 0.35 | 0.70 | 0.58 | 0.63 | 0.71 | 0.12 | 0.87 | 0.73 | 0.76 | 0.80 | 0.85 |
| 0.40 | 0.79 | 0.42 | 0.70 | 0.56 | 0.03 | 0.76 | 0.41 | 0.43 | 0.51 | 0.74 |
| 0.45 | 0.83 | 0.29 | 0.73 | 0.39 | 0.03 | 0.46 | 0.11 | 0.11 | 0.11 | 0.50 |
| 0.50 | 0.84 | 0.31 | 0.74 | 0.31 | 0.15 | 0.14 | 0.04 | 0.04 | 0.03 | 0.17 |
| 0.55 | 0.85 | 0.47 | 0.76 | 0.40 | 0.47 | 0.07 | 0.03 | 0.03 | 0.08 | 0.03 |
| 0.60 | 0.84 | 0.65 | 0.78 | 0.58 | 0.71 | 0.16 | 0.04 | 0.04 | 0.44 | 0.01 |
| 0.65 | 0.82 | 0.77 | 0.78 | 0.75 | 0.80 | 0.47 | 0.06 | 0.04 | 0.78 | 0.01 |
| 0.70 | 0.77 | 0.80 | 0.75 | 0.81 | 0.85 | 0.74 | 0.20 | 0.05 | 0.87 | 0.04 |
| 0.75 | 0.68 | 0.76 | 0.68 | 0.79 | 0.86 | 0.85 | 0.59 | 0.18 | 0.91 | 0.24 |

| Pair | Mean ELF where the density is least |
| --- | --- |
| P–O | 0.79 |
| V–O | 0.33 |
| As–O | 0.74 |
| Nb–O | 0.34 |
| Na–O | 0.02 |
| Cs–O | 0.05 |
| Cs–Nb | 0.03 |
| Cs–V | 0.03 |
| Cs–Cs | 0.01 |
| Cs–Na | 0.01 |

Its maxima above 0.6 that lie over 0.45 Å from every nucleus mark bonding pairs, lone pairs, or the closed outer shell of an anion or a cation. One this close to a heavy atom can lie inside its core. In a void with almost no density the function is unreliable. Those over 0.5 Å beyond the nearest atom's covalent radius aren't listed. This is the highest beside each site.

| Nearest site | ELF | Fractional position | Distance (Å) | Next nearest | Its distance (Å) |
| --- | --- | --- | --- | --- | --- |
| Cs11 | 0.92 | 0.574 0.222 0.444 | 0.90 | O16 | 2.54 |
| Cs3 | 0.92 | 0.241 0.815 0.111 | 0.87 | O23 | 2.34 |
| Cs9 | 0.92 | 0.593 0.815 0.422 | 0.88 | O16 | 2.46 |
| Cs1 | 0.92 | 0.056 0.296 0.500 | 0.92 | O9 | 2.58 |
| Cs4 | 0.92 | 0.056 0.667 0.478 | 0.93 | O10 | 2.75 |
| Cs14 | 0.92 | 0.130 0.019 0.744 | 0.87 | O17 | 2.47 |
| Cs6 | 0.92 | 0.333 0.407 0.300 | 0.88 | O13 | 2.43 |
| Cs2 | 0.92 | 0.926 0.759 0.822 | 0.88 | O17 | 2.65 |
| Cs8 | 0.91 | 0.111 0.370 0.044 | 0.89 | Na1 | 2.57 |
| Cs10 | 0.91 | 0.574 0.278 0.189 | 0.87 | O1 | 2.61 |
| Cs7 | 0.91 | 0.685 0.444 0.644 | 0.87 | O9 | 2.58 |
| Cs12 | 0.91 | 0.630 0.833 0.111 | 0.90 | O15 | 2.60 |
| Cs5 | 0.91 | 0.741 0.222 0.867 | 0.90 | O15 | 2.67 |
| Cs13 | 0.91 | 0.796 0.981 0.356 | 0.87 | O4 | 2.48 |
| Cs15 | 0.91 | 0.481 0.981 0.011 | 0.86 | O24 | 2.50 |
| Nb1 | 0.90 | 0.685 0.926 0.667 | 0.59 | O14 | 1.69 |
| Nb2 | 0.89 | 0.889 0.500 0.333 | 0.58 | O12 | 1.66 |
| O10 | 0.87 | 0.352 0.537 0.567 | 0.62 | As | 1.99 |
| O5 | 0.87 | 0.204 0.630 0.778 | 0.64 | As | 2.03 |
| O7 | 0.87 | 0.185 0.259 0.644 | 0.59 | As | 2.02 |
| O2 | 0.87 | 0.926 0.500 0.722 | 0.60 | As | 1.91 |
| O24 | 0.87 | 0.407 0.963 0.167 | 0.61 | P | 1.93 |
| O16 | 0.87 | 0.519 0.000 0.367 | 0.61 | P | 1.91 |
| O13 | 0.87 | 0.185 0.148 0.389 | 0.62 | P | 1.93 |
| O21 | 0.87 | 0.204 0.852 0.333 | 0.59 | P | 1.85 |
| O19 | 0.87 | 0.537 0.241 0.733 | 0.62 | Na2 | 1.89 |
| O12 | 0.87 | 0.019 0.333 0.222 | 0.60 | Na1 | 1.72 |
| O9 | 0.87 | 0.815 0.426 0.500 | 0.61 | Nb2 | 2.47 |
| O22 | 0.87 | 0.500 0.778 0.778 | 0.59 | Na3 | 1.78 |
| O14 | 0.87 | 0.685 0.963 0.511 | 0.58 | Nb1 | 2.43 |
| O1 | 0.87 | 0.556 0.463 0.300 | 0.60 | Cs6 | 2.31 |
| O4 | 0.86 | 0.889 0.778 0.311 | 0.63 | Cs13 | 2.30 |
| O17 | 0.86 | 0.944 0.963 0.700 | 0.62 | Cs14 | 2.33 |
| O20 | 0.86 | 0.426 0.389 0.878 | 0.61 | Na2 | 1.71 |
| O3 | 0.86 | 0.333 0.389 0.144 | 0.61 | Na1 | 1.89 |
| O8 | 0.86 | 0.148 0.778 0.944 | 0.58 | Na3 | 1.85 |
| O18 | 0.86 | 0.037 0.074 0.144 | 0.60 | Na1 | 2.02 |
| O6 | 0.86 | 0.759 0.426 0.000 | 0.59 | V2 | 2.26 |
| O23 | 0.86 | 0.463 0.759 0.022 | 0.62 | V2 | 2.28 |
| O15 | 0.86 | 0.759 0.037 0.978 | 0.59 | V1 | 2.27 |
| O11 | 0.86 | 0.185 0.185 0.889 | 0.60 | Na2 | 1.72 |
| V1 | 0.83 | 0.019 0.000 0.956 | 0.51 | O15 | 1.61 |
| V2 | 0.83 | 0.519 0.519 0.033 | 0.51 | O6 | 1.54 |

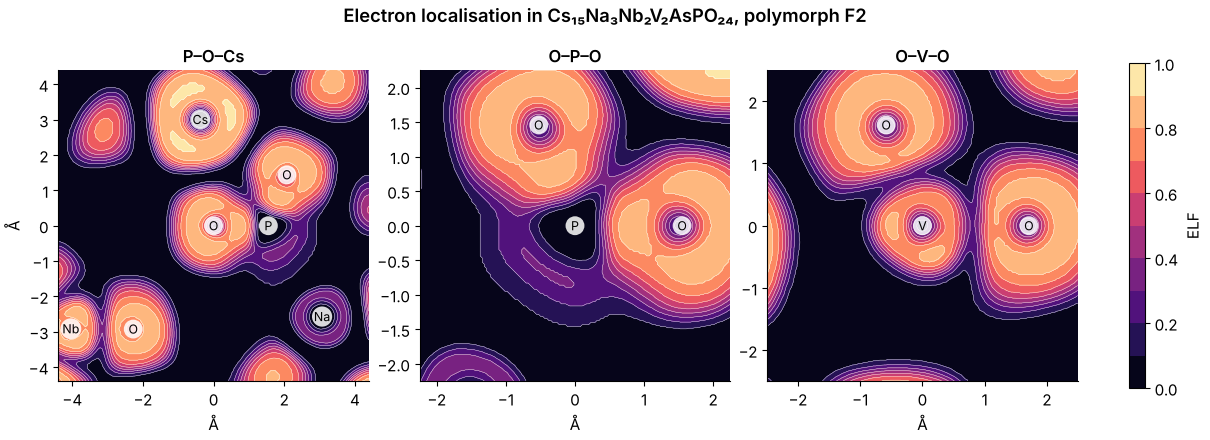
Ordering F2-1 (P1). The electron localisation function of the valence electrons in planes through P–O–Cs, O–P–O and O–V–O. Atoms within 0.35 Å of a plane are labelled, and values inside their cores mean nothing. Any specks or ragged edges where the density is low are numerical noise.

VASP averages an electron's electrostatic energy in the smooth density over a small sphere round each nucleus. Between atoms of one element, a lower energy tends to bind the core electrons more tightly. It isn't a core level, which also feels exchange and correlation, and the true shape of the atom's own shells inside its sphere. So calculated core levels can split by more or less. These are VASP's values in eV, with the atoms in order of atomic number.

```
 average (electrostatic) potential at core
       1-119.7440       2-119.9115       3-119.8886       4-119.7317       5-119.9991
       6-119.8864       7-119.8789       8-119.9205       9-119.7478      10-119.9558
      11-119.9188      12-119.6878      13-119.7194      14-119.7908      15-119.8990
      16-119.6351      17-119.7908      18-119.9216      19-119.7966      20-119.9112
      21-119.6400      22-119.7523      23-119.9036      24-119.6648      25 -49.4679
      26 -49.2734      27 -49.4748      28-135.0760      29-103.6729      30-103.6515
      31 -39.0705      32-111.1352      33-111.0514      34 -74.7604      35 -74.3414
      36 -74.2022      37 -74.7487      38 -74.2573      39 -74.8529      40 -74.7498
      41 -74.9312      42 -74.3597      43 -74.1249      44 -74.6908      45 -74.9487
      46 -74.8776      47 -74.9082      48 -74.8442
```

| Site | Energy at the core (eV) | Below the element's mean (eV) | Madelung potential of the Bader charges (V) | Of the nominal charges (V) |
| --- | --- | --- | --- | --- |
| Cs1 | -74.760 | +0.12 | -6.72 | -8.48 |
| Cs2 | -74.341 | -0.30 | -7.32 | -9.00 |
| Cs3 | -74.202 | -0.44 | -7.42 | -9.51 |
| Cs4 | -74.749 | +0.11 | -6.77 | -8.48 |
| Cs5 | -74.257 | -0.38 | -7.33 | -9.10 |
| Cs6 | -74.853 | +0.21 | -7.21 | -9.45 |
| Cs7 | -74.750 | +0.11 | -7.21 | -9.66 |
| Cs8 | -74.931 | +0.29 | -6.92 | -9.10 |
| Cs9 | -74.360 | -0.28 | -7.21 | -9.24 |
| Cs10 | -74.125 | -0.51 | -7.49 | -9.38 |
| Cs11 | -74.691 | +0.05 | -6.82 | -8.69 |
| Cs12 | -74.949 | +0.31 | -6.65 | -7.95 |
| Cs13 | -74.878 | +0.24 | -7.23 | -9.72 |
| Cs14 | -74.908 | +0.27 | -6.89 | -8.79 |
| Cs15 | -74.844 | +0.20 | -7.48 | -9.50 |
| Na1 | -49.468 | +0.06 | -10.74 | -14.55 |
| Na2 | -49.273 | -0.13 | -10.92 | -14.96 |
| Na3 | -49.475 | +0.07 | -10.95 | -14.65 |
| Nb1 | -111.135 | +0.04 | -27.02 | -48.37 |
| Nb2 | -111.051 | -0.04 | -27.08 | -48.46 |
| V1 | -103.673 | +0.01 | -26.71 | -53.11 |
| V2 | -103.651 | -0.01 | -26.62 | -53.07 |
| As | -39.071 | 0.00 | -31.50 | -53.35 |
| P | -135.076 | 0.00 | -44.79 | -59.55 |
| O1 | -119.744 | -0.08 | +13.80 | +23.92 |
| O2 | -119.912 | +0.09 | +15.26 | +25.49 |
| O3 | -119.889 | +0.07 | +12.68 | +24.77 |
| O4 | -119.732 | -0.09 | +13.90 | +23.88 |
| O5 | -119.999 | +0.18 | +15.43 | +24.84 |
| O6 | -119.886 | +0.07 | +12.74 | +25.52 |
| O7 | -119.879 | +0.06 | +15.50 | +25.18 |
| O8 | -119.921 | +0.10 | +12.61 | +24.74 |
| O9 | -119.748 | -0.07 | +13.97 | +23.89 |
| O10 | -119.956 | +0.14 | +15.38 | +25.61 |
| O11 | -119.919 | +0.10 | +12.85 | +24.92 |
| O12 | -119.688 | -0.13 | +13.95 | +23.56 |
| O13 | -119.719 | -0.10 | +21.03 | +26.89 |
| O14 | -119.791 | -0.03 | +14.14 | +24.06 |
| O15 | -119.899 | +0.08 | +12.35 | +25.09 |
| O16 | -119.635 | -0.19 | +20.85 | +26.90 |
| O17 | -119.791 | -0.03 | +13.96 | +24.19 |
| O18 | -119.922 | +0.10 | +12.56 | +24.65 |
| O19 | -119.797 | -0.02 | +13.90 | +23.55 |
| O20 | -119.911 | +0.09 | +12.75 | +24.48 |
| O21 | -119.640 | -0.18 | +20.76 | +26.79 |
| O22 | -119.752 | -0.07 | +14.19 | +23.85 |
| O23 | -119.904 | +0.08 | +12.60 | +24.80 |
| O24 | -119.665 | -0.16 | +20.70 | +26.45 |

The Madelung potentials are Ewald sums over point charges at the other nuclei. A higher one binds electrons more tightly, but it leaves out the atom's own charge and the shapes of its neighbours, so it need not follow small shifts. Their energy, E = ½ Σ qV, is -11.42 eV per atom with the Bader charges and -30.79 with the nominal ones.

### Ordering F2-16 (P1)

The cell has 48 atoms, and these vectors in Å, which fix the axes x, y and z and all fractional coordinates: a₁ = (8.4368, -0.0028, -0.0023); a₂ = (0.2617, 8.7241, -0.0043); a₃ = (3.8795, 0.0660, 13.7072). The density is that of r²SCAN+rVV10 in VASP at 600 eV, on a 2×2×2 mesh of k-points, and is tabulated on a grid of 144×150×240 points.

```
       N       E                     dE             d eps       ncg     rms          rms(c)
DAV:   1    -0.762874685039E+03   -0.76287E+03   -0.14269E+01  6256   0.268E+01    0.277E+01
DAV:   2    -0.762418894401E+03    0.45579E+00   -0.91608E+00  6848   0.284E+01    0.137E+01
DAV:   3    -0.762154142632E+03    0.26475E+00   -0.76249E+00  6824   0.309E+01    0.104E+01
DAV:   4    -0.761005020210E+03    0.11491E+01   -0.12939E+00  6912   0.101E+01    0.240E+00
DAV:   5    -0.761016887493E+03   -0.11867E-01   -0.40420E-01  6992   0.371E+00    0.214E+00
DAV:   6    -0.761008376786E+03    0.85107E-02   -0.31302E-02  6872   0.134E+00    0.122E+00
DAV:   7    -0.761006937584E+03    0.14392E-02   -0.43104E-03  6904   0.618E-01    0.941E-01
DAV:   8    -0.761005419210E+03    0.15184E-02   -0.26572E-03  6560   0.327E-01    0.332E-01
DAV:   9    -0.761004820919E+03    0.59829E-03   -0.12525E-03  6120   0.279E-01    0.139E-01
DAV:  10    -0.761004793127E+03    0.27792E-04   -0.19327E-04  5248   0.825E-02    0.535E-02
DAV:  11    -0.761004764772E+03    0.28355E-04   -0.13969E-05  3072   0.459E-02    0.205E-02
DAV:  12    -0.761004755359E+03    0.94136E-05   -0.13399E-05  3088   0.376E-02
   1 F= -.76100476E+03 E0= -.76100476E+03  d E =-.104140E-26
```

This is critic2's table, with the atoms in order of atomic number. Volumes are in bohr³, each of 0.14818 Å³. The last column has the valence electrons in each basin, and the columns cp, ncp and mult, which label the sites, aren't used. Nor are Pop and Lap, the sums of the whole density and its Laplacian, which the cusps spoil.

```
* Integrated atomic properties
# Integrable properties 1 to 4
# Id   cp   ncp   Name  Z   mult     Volume            Pop             Lap          electrons
  1    1    1      O    8   --   1.11340342E+02  9.57127513E+00 -2.11368966E+00  7.56898608E+00
  2    2    2      O    8   --   1.19601835E+02  9.27017964E+00 -1.19462578E+00  7.25776408E+00
  3    3    3      O    8   --   1.19975931E+02  9.30264391E+00  1.63009967E-01  7.32312849E+00
  4    4    4      O    8   --   1.23568335E+02  9.55848986E+00 -2.61968325E-01  7.56777081E+00
  5    5    5      O    8   --   1.27913851E+02  9.26424300E+00  6.02843844E-02  7.28501735E+00
  6    6    6      O    8   --   1.17406311E+02  9.29944664E+00  1.11562348E+00  7.31041678E+00
  7    7    7      O    8   --   1.26261103E+02  9.24258366E+00  1.31676379E+00  7.26573666E+00
  8    8    8      O    8   --   1.12240438E+02  9.17607262E+00 -1.84977279E-01  7.17574200E+00
  9    9    9      O    8   --   1.18999956E+02  9.56460193E+00 -5.85330023E-01  7.57159596E+00
  10   10   10     O    8   --   1.24100387E+02  9.28121141E+00  1.46580221E+00  7.27492695E+00
  11   11   11     O    8   --   1.22140857E+02  9.19966507E+00  2.21530063E-02  7.18999629E+00
  12   12   12     O    8   --   1.08121991E+02  9.60716808E+00  3.22356269E-01  7.56955907E+00
  13   13   13     O    8   --   1.27421576E+02  9.24981366E+00 -5.73111095E-01  7.27660164E+00
  14   14   14     O    8   --   1.25078182E+02  9.15658514E+00  2.18155462E+00  7.16958873E+00
  15   15   15     O    8   --   1.15775523E+02  9.16859790E+00 -2.49054681E+00  7.16905722E+00
  16   16   16     O    8   --   1.21513340E+02  9.24025456E+00  7.66752224E-02  7.25696128E+00
  17   17   17     O    8   --   1.14102602E+02  9.15142338E+00  1.20950737E+00  7.16634738E+00
  18   18   18     O    8   --   1.24181684E+02  9.16065686E+00  6.71113599E-01  7.18658877E+00
  19   19   19     O    8   --   1.12154574E+02  9.21959819E+00 -1.36900324E+00  7.18097669E+00
  20   20   20     O    8   --   1.12481707E+02  9.31069911E+00 -4.80588699E-01  7.32942732E+00
  21   21   21     O    8   --   1.19127436E+02  9.26812031E+00  3.77741147E-02  7.26577903E+00
  22   22   22     O    8   --   1.26448310E+02  9.18089220E+00 -1.60121607E-02  7.20102361E+00
  23   23   23     O    8   --   1.23860962E+02  9.33443739E+00 -6.38165575E-01  7.32518181E+00
  24   24   24     O    8   --   1.25274665E+02  9.28612706E+00 -1.02300864E+00  7.27418449E+00
  25   25   25     Na   11  --   5.73399530E+01  1.00196023E+01  2.70234806E-02  6.12853790E+00
  26   26   26     Na   11  --   5.60204662E+01  1.01445272E+01  1.61555364E-01  6.12945350E+00
  27   27   27     Na   11  --   5.74914683E+01  1.00855298E+01  9.46517994E-02  6.12755570E+00
  28   28   28     P    15  --   2.14130341E+01  1.10661726E+01  8.58188540E-02  1.30098559E+00
  29   29   29     V    23  --   5.21311128E+01  2.04584080E+01  7.49213702E-01  1.08451691E+01
  30   30   30     V    23  --   5.23371804E+01  2.02336163E+01  1.54540960E-01  1.08417345E+01
  31   31   31     As   33  --   5.42858057E+01  2.90237137E+01 -1.15044435E+00  1.22823585E+01
  32   32   32     Nb   41  --   7.91641655E+01  4.01334083E+01 -2.24849119E-01  1.04476957E+01
  33   33   33     Nb   41  --   7.92033662E+01  3.70517569E+01  1.57937815E+00  1.04489264E+01
  34   34   34     Cs   55  --   2.32355689E+02  5.46537569E+01  2.65337027E+00  8.16031999E+00
  35   35   35     Cs   55  --   2.24156824E+02  5.25703025E+01  1.97729775E-01  8.15491322E+00
  36   36   36     Cs   55  --   2.11876999E+02  5.27899467E+01 -9.68161542E-01  8.16238264E+00
  37   37   37     Cs   55  --   2.33021837E+02  5.23536048E+01  5.17498118E-02  8.15655258E+00
  38   38   38     Cs   55  --   2.16452891E+02  5.22212349E+01 -3.44838233E-01  8.16088388E+00
  39   39   39     Cs   55  --   2.23264910E+02  5.26676527E+01  2.00136115E+00  8.13732994E+00
  40   40   40     Cs   55  --   2.42443622E+02  5.23860043E+01 -1.04919019E+00  8.15028084E+00
  41   41   41     Cs   55  --   2.31501656E+02  5.24556421E+01  2.66043330E-01  8.13653635E+00
  42   42   42     Cs   55  --   2.29502927E+02  5.24612786E+01 -9.57680250E-02  8.16332659E+00
  43   43   43     Cs   55  --   2.17306814E+02  5.30831391E+01  3.24936220E-02  8.15983224E+00
  44   44   44     Cs   55  --   2.31358336E+02  5.29549749E+01 -2.39098995E+00  8.15303495E+00
  45   45   45     Cs   55  --   2.44007441E+02  5.24463922E+01  2.31285776E+00  8.14294706E+00
  46   46   46     Cs   55  --   2.24279588E+02  5.28912238E+01 -2.24711775E+00  8.14745981E+00
  47   47   47     Cs   55  --   2.25837689E+02  5.23089500E+01 -1.34408945E+00  8.14988741E+00
  48   48   48     Cs   55  --   2.33193522E+02  5.25611367E+01  1.73606983E+00  8.14953652E+00
------------------------------------------------------------------------------------------------
  Sum                            6.80903920E+03  1.20208676E+03 -1.63213887E-11  3.71999999E+02
```

critic2 took 22.3 s, reading the grids included, with 16 threads (AMD EPYC).

The basins hold 372.000 of the cell's 372 valence electrons, and fill 1009.00 of its 1009.00 Å³. An atom's charge is the valence count that the calculation gives it, less the electrons N in its basin. Its radius is that of a sphere of the basin's volume.

| Site | Atoms | Fractional position | Valence | N | Charge (e) | Volume (Å³) | Radius (Å) |
| --- | --- | --- | --- | --- | --- | --- | --- |
| Cs1 | 1 | 0.494 0.725 0.542 | 9 | 8.160 | +0.840 | 34.43 | 2.02 |
| Cs2 | 1 | 0.332 0.228 0.860 | 9 | 8.155 | +0.845 | 33.22 | 1.99 |
| Cs3 | 1 | 0.669 0.266 0.159 | 9 | 8.162 | +0.838 | 31.40 | 1.96 |
| Cs4 | 1 | 0.487 0.244 0.515 | 9 | 8.157 | +0.843 | 34.53 | 2.02 |
| Cs5 | 1 | 0.331 0.764 0.831 | 9 | 8.161 | +0.839 | 32.08 | 1.97 |
| Cs6 | 1 | 0.377 0.541 0.332 | 9 | 8.137 | +0.863 | 33.08 | 1.99 |
| Cs7 | 1 | 0.705 0.449 0.724 | 9 | 8.150 | +0.850 | 35.93 | 2.05 |
| Cs8 | 1 | 0.954 0.542 0.971 | 9 | 8.136 | +0.864 | 34.31 | 2.02 |
| Cs9 | 1 | 0.005 0.269 0.459 | 9 | 8.163 | +0.837 | 34.01 | 2.01 |
| Cs10 | 1 | 0.165 0.740 0.160 | 9 | 8.160 | +0.840 | 32.20 | 1.97 |
| Cs11 | 1 | 0.980 0.749 0.496 | 9 | 8.153 | +0.847 | 34.28 | 2.02 |
| Cs12 | 1 | 0.159 0.276 0.156 | 9 | 8.143 | +0.857 | 36.16 | 2.05 |
| Cs13 | 1 | 0.771 0.989 0.330 | 9 | 8.148 | +0.852 | 33.23 | 1.99 |
| Cs14 | 1 | 0.105 0.016 0.673 | 9 | 8.150 | +0.850 | 33.47 | 2.00 |
| Cs15 | 1 | 0.556 0.943 0.018 | 9 | 8.149 | +0.851 | 34.56 | 2.02 |
| Na1 | 1 | 0.691 0.723 0.181 | 7 | 6.128 | +0.872 | 8.50 | 1.27 |
| Na2 | 1 | 0.819 0.798 0.809 | 7 | 6.130 | +0.870 | 8.30 | 1.26 |
| Na3 | 1 | 0.842 0.195 0.872 | 7 | 6.128 | +0.872 | 8.52 | 1.27 |
| Nb1 | 1 | 0.158 0.488 0.684 | 13 | 10.448 | +2.552 | 11.73 | 1.41 |
| Nb2 | 1 | 0.317 0.004 0.333 | 13 | 10.449 | +2.551 | 11.74 | 1.41 |
| V1 | 1 | 0.658 0.986 0.677 | 13 | 10.845 | +2.155 | 7.73 | 1.23 |
| V2 | 1 | 0.997 0.002 0.005 | 13 | 10.842 | +2.158 | 7.76 | 1.23 |
| As | 1 | 0.521 0.517 0.990 | 15 | 12.282 | +2.718 | 8.04 | 1.24 |
| P | 1 | 0.843 0.516 0.305 | 5 | 1.301 | +3.699 | 3.17 | 0.91 |
| O1 | 1 | 0.011 0.527 0.328 | 6 | 7.569 | -1.569 | 16.50 | 1.58 |
| O2 | 1 | 0.368 0.478 0.701 | 6 | 7.258 | -1.258 | 17.72 | 1.62 |
| O3 | 1 | 0.537 0.572 0.101 | 6 | 7.323 | -1.323 | 17.78 | 1.62 |
| O4 | 1 | 0.761 0.364 0.346 | 6 | 7.568 | -1.568 | 18.31 | 1.64 |
| O5 | 1 | 0.035 0.331 0.756 | 6 | 7.285 | -1.285 | 18.95 | 1.65 |
| O6 | 1 | 0.320 0.515 0.990 | 6 | 7.310 | -1.310 | 17.40 | 1.61 |
| O7 | 1 | 0.059 0.675 0.727 | 6 | 7.266 | -1.266 | 18.71 | 1.65 |
| O8 | 1 | 0.965 0.197 0.003 | 6 | 7.176 | -1.176 | 16.63 | 1.58 |
| O9 | 1 | 0.728 0.655 0.348 | 6 | 7.572 | -1.572 | 17.63 | 1.61 |
| O10 | 1 | 0.182 0.473 0.551 | 6 | 7.275 | -1.275 | 18.39 | 1.64 |
| O11 | 1 | 0.957 0.933 0.901 | 6 | 7.190 | -1.190 | 18.10 | 1.63 |
| O12 | 1 | 0.873 0.521 0.192 | 6 | 7.570 | -1.570 | 16.02 | 1.56 |
| O13 | 1 | 0.308 0.942 0.460 | 6 | 7.277 | -1.277 | 18.88 | 1.65 |
| O14 | 1 | 0.776 0.055 0.568 | 6 | 7.170 | -1.170 | 18.53 | 1.64 |
| O15 | 1 | 0.198 0.968 0.004 | 6 | 7.169 | -1.169 | 17.16 | 1.60 |
| O16 | 1 | 0.111 0.983 0.314 | 6 | 7.257 | -1.257 | 18.01 | 1.63 |
| O17 | 1 | 0.455 0.022 0.683 | 6 | 7.166 | -1.166 | 16.91 | 1.59 |
| O18 | 1 | 0.866 0.922 0.107 | 6 | 7.187 | -1.187 | 18.40 | 1.64 |
| O19 | 1 | 0.694 0.792 0.680 | 6 | 7.181 | -1.181 | 16.62 | 1.58 |
| O20 | 1 | 0.626 0.645 0.906 | 6 | 7.329 | -1.329 | 16.67 | 1.58 |
| O21 | 1 | 0.368 0.209 0.320 | 6 | 7.266 | -1.266 | 17.65 | 1.62 |
| O22 | 1 | 0.707 0.063 0.776 | 6 | 7.201 | -1.201 | 18.74 | 1.65 |
| O23 | 1 | 0.610 0.339 0.960 | 6 | 7.325 | -1.325 | 18.35 | 1.64 |
| O24 | 1 | 0.471 0.888 0.241 | 6 | 7.274 | -1.274 | 18.56 | 1.64 |

For an error bar the charges were found again in r²SCAN with lighter settings: 500 eV, a 1×1×1 mesh, a grid of 120×120×200 points and no rVV10.

```
* Integrated atomic properties
# Integrable properties 1 to 4
# Id   cp   ncp   Name  Z   mult     Volume            Pop             Lap          electrons
  1    1    1      O    8   --   1.11384889E+02  9.54480264E+00 -2.16566865E+00  7.56922197E+00
  2    2    2      O    8   --   1.19525598E+02  9.25820879E+00  2.76869084E+00  7.25969077E+00
  3    3    3      O    8   --   1.20089829E+02  9.26508390E+00  1.40823761E+00  7.32547120E+00
  4    4    4      O    8   --   1.23546891E+02  9.56605390E+00  5.81251983E-01  7.56954045E+00
  5    5    5      O    8   --   1.27656809E+02  9.25693968E+00  1.47455682E+00  7.28066064E+00
  6    6    6      O    8   --   1.17407606E+02  9.29210389E+00  2.61828884E-01  7.31159987E+00
  7    7    7      O    8   --   1.26194889E+02  9.27387080E+00  1.23104230E+00  7.26606524E+00
  8    8    8      O    8   --   1.12106887E+02  9.14146033E+00 -3.39173408E-01  7.17315833E+00
  9    9    9      O    8   --   1.18997146E+02  9.53109886E+00  2.41525732E+00  7.57535765E+00
  10   10   10     O    8   --   1.24150001E+02  9.33639825E+00  9.90968631E-01  7.27194093E+00
  11   11   11     O    8   --   1.22061311E+02  9.23910231E+00  1.98158086E-01  7.18489777E+00
  12   12   12     O    8   --   1.08120540E+02  9.52625922E+00 -1.43588910E+00  7.56588741E+00
  13   13   13     O    8   --   1.27281499E+02  9.54564676E+00  8.22911879E-01  7.27169738E+00
  14   14   14     O    8   --   1.24876370E+02  9.12873357E+00 -7.26466025E-01  7.16463140E+00
  15   15   15     O    8   --   1.15637487E+02  9.21011577E+00  1.01143498E+00  7.16673587E+00
  16   16   16     O    8   --   1.21562256E+02  9.28492729E+00  1.99048893E+00  7.26218583E+00
  17   17   17     O    8   --   1.14007214E+02  9.10553435E+00 -8.06442528E-01  7.16502056E+00
  18   18   18     O    8   --   1.24139701E+02  9.15837762E+00  2.47146232E-01  7.18160540E+00
  19   19   19     O    8   --   1.12033854E+02  9.25174512E+00  1.44733913E-01  7.17693871E+00
  20   20   20     O    8   --   1.12430361E+02  9.31880132E+00  2.43978336E-02  7.33199705E+00
  21   21   21     O    8   --   1.19194583E+02  9.44165703E+00  3.07848860E+00  7.26687220E+00
  22   22   22     O    8   --   1.26309744E+02  9.16574243E+00  2.56167704E-01  7.19530792E+00
  23   23   23     O    8   --   1.23749396E+02  9.37268837E+00 -7.51482721E-01  7.32591453E+00
  24   24   24     O    8   --   1.25244861E+02  9.21998021E+00 -5.91430890E-01  7.27117152E+00
  25   25   25     Na   11  --   5.74317111E+01  1.02444339E+01 -3.99500194E-01  6.12827131E+00
  26   26   26     Na   11  --   5.61729641E+01  1.02481236E+01 -6.38347960E-01  6.12985882E+00
  27   27   27     Na   11  --   5.76291117E+01  9.98998648E+00 -1.05324065E-01  6.12764332E+00
  28   28   28     P    15  --   2.15355895E+01  1.30287325E+01  6.12103803E+00  1.31243121E+00
  29   29   29     V    23  --   5.24639266E+01  1.99431628E+01  4.01738933E-01  1.08613326E+01
  30   30   30     V    23  --   5.26270915E+01  2.02876737E+01 -6.46753582E-01  1.08578083E+01
  31   31   31     As   33  --   5.43952574E+01  2.96648685E+01 -1.84430447E+00  1.22865382E+01
  32   32   32     Nb   41  --   7.92737062E+01  3.69657709E+01 -3.51713958E+00  1.04540492E+01
  33   33   33     Nb   41  --   7.90920635E+01  3.68290358E+01 -2.90166629E+00  1.04520407E+01
  34   34   34     Cs   55  --   2.32535418E+02  5.28550268E+01 -9.46450113E-01  8.16153917E+00
  35   35   35     Cs   55  --   2.24406244E+02  5.26736855E+01 -1.27651354E+00  8.15459105E+00
  36   36   36     Cs   55  --   2.11942718E+02  5.49669172E+01 -7.03570262E+00  8.16228274E+00
  37   37   37     Cs   55  --   2.33131111E+02  5.27229096E+01 -9.49434181E-01  8.15734019E+00
  38   38   38     Cs   55  --   2.16678022E+02  5.24197333E+01  6.29789420E-01  8.16097642E+00
  39   39   39     Cs   55  --   2.22812985E+02  5.30629960E+01 -3.35163687E+00  8.12948895E+00
  40   40   40     Cs   55  --   2.42612746E+02  5.27902061E+01  2.34217946E-01  8.15074041E+00
  41   41   41     Cs   55  --   2.31212375E+02  5.29104822E+01 -2.07666459E-01  8.12941068E+00
  42   42   42     Cs   55  --   2.29747315E+02  5.20609460E+01 -8.13449102E-01  8.16450559E+00
  43   43   43     Cs   55  --   2.17554787E+02  5.45731610E+01 -9.88004158E-01  8.15967271E+00
  44   44   44     Cs   55  --   2.31502840E+02  5.27264432E+01 -1.15787352E+00  8.15391337E+00
  45   45   45     Cs   55  --   2.44232236E+02  6.05693682E+01  6.45124043E+00  8.14280300E+00
  46   46   46     Cs   55  --   2.23813583E+02  5.23051340E+01  1.41154429E+00  8.13768576E+00
  47   47   47     Cs   55  --   2.25607404E+02  5.23427059E+01  3.91715765E-01  8.14634490E+00
  48   48   48     Cs   55  --   2.32918266E+02  5.20890108E+01 -9.50727343E-01  8.14515864E+00
------------------------------------------------------------------------------------------------
  Sum                            6.80903920E+03  1.21170585E+03 -2.13855600E-11  3.71999998E+02
```

critic2 took 11.2 s, reading the grids included, with 16 threads (Intel(R) Xeon(R) Processor @ 2.80GHz).

Then they were found with those settings in the hybrid HSE06.

```
       N       E                     dE             d eps       ncg     rms          rms(c)
DAV:   1    -0.379544644733E+03   -0.37954E+03   -0.85184E+00   624   0.153E+01    0.464E+01
DAV:   2    -0.379515687442E+03    0.28957E-01   -0.63056E-01   800   0.554E+00    0.414E+01
DAV:   3    -0.379523474272E+03   -0.77868E-02   -0.99894E-02   816   0.198E+00    0.325E+01
DAV:   4    -0.379516181291E+03    0.72930E-02   -0.19896E-02   752   0.689E-01    0.248E+01
DAV:   5    -0.379516062060E+03    0.11923E-03   -0.10362E-02   640   0.494E-01    0.187E+01
DAV:   6    -0.379515966085E+03    0.95975E-04   -0.13316E-03   400   0.297E-01    0.141E+01
DAV:   7    -0.379516018343E+03   -0.52258E-04   -0.16817E-03   384   0.241E-01    0.107E+01
DAV:   8    -0.379516191735E+03   -0.17339E-03   -0.82938E-04   320   0.225E-01    0.816E+00
DAV:   9    -0.379516322139E+03   -0.13040E-03   -0.68504E-04   320   0.196E-01    0.624E+00
DAV:  10    -0.379516439619E+03   -0.11748E-03   -0.53491E-04   320   0.212E-01    0.477E+00
DAV:  11    -0.379516535857E+03   -0.96238E-04   -0.45526E-04   288   0.169E-01    0.367E+00
DAV:  12    -0.379516638227E+03   -0.10237E-03   -0.62878E-04   304   0.182E-01    0.281E+00
DAV:  13    -0.379516706812E+03   -0.68585E-04   -0.26955E-04   272   0.131E-01    0.218E+00
DAV:  14    -0.379516756356E+03   -0.49544E-04   -0.20977E-04   272   0.141E-01
   1 F= -.37951676E+03 E0= -.37951676E+03  d E =-.214202E-18
```

```
* Integrated atomic properties
# Integrable properties 1 to 4
# Id   cp   ncp   Name  Z   mult     Volume            Pop             Lap          electrons
  1    1    1      O    8   --   1.11568167E+02  9.54792627E+00 -2.07964587E+00  7.57197088E+00
  2    2    2      O    8   --   1.20120355E+02  9.27861976E+00  2.71983443E+00  7.28001682E+00
  3    3    3      O    8   --   1.20586712E+02  9.28339044E+00  1.34870579E+00  7.34397298E+00
  4    4    4      O    8   --   1.23691058E+02  9.56920297E+00  4.93630268E-01  7.57235987E+00
  5    5    5      O    8   --   1.28123378E+02  9.27527800E+00  1.29235215E+00  7.29907676E+00
  6    6    6      O    8   --   1.18075472E+02  9.31202304E+00  3.06405560E-01  7.33170654E+00
  7    7    7      O    8   --   1.26655039E+02  9.29190248E+00  1.23258253E+00  7.28412828E+00
  8    8    8      O    8   --   1.12399021E+02  9.16007458E+00 -2.43873969E-01  7.19156652E+00
  9    9    9      O    8   --   1.19051167E+02  9.53270464E+00  2.37426098E+00  7.57663965E+00
  10   10   10     O    8   --   1.24748890E+02  9.35778627E+00  9.44165523E-01  7.29324510E+00
  11   11   11     O    8   --   1.22306201E+02  9.25641591E+00  2.21838126E-01  7.20217350E+00
  12   12   12     O    8   --   1.08236976E+02  9.52863397E+00 -1.45196485E+00  7.56792390E+00
  13   13   13     O    8   --   1.27876845E+02  9.56650662E+00  8.44326792E-01  7.29243638E+00
  14   14   14     O    8   --   1.25303128E+02  9.14923262E+00 -5.68921171E-01  7.18483398E+00
  15   15   15     O    8   --   1.16075040E+02  9.23072288E+00  1.06506304E+00  7.18713175E+00
  16   16   16     O    8   --   1.22152820E+02  9.30510567E+00  2.03019188E+00  7.28213979E+00
  17   17   17     O    8   --   1.14451682E+02  9.12609878E+00 -7.96145346E-01  7.18519764E+00
  18   18   18     O    8   --   1.24458602E+02  9.17703331E+00  3.12495611E-01  7.20015072E+00
  19   19   19     O    8   --   1.12335539E+02  9.27060223E+00  1.21022968E-01  7.19554615E+00
  20   20   20     O    8   --   1.12888122E+02  9.33665465E+00 -6.44663264E-03  7.35013887E+00
  21   21   21     O    8   --   1.19777010E+02  9.46188087E+00  3.02313725E+00  7.28691492E+00
  22   22   22     O    8   --   1.26556534E+02  9.18319105E+00  1.63164145E-01  7.21264004E+00
  23   23   23     O    8   --   1.24233473E+02  9.39073043E+00 -4.91779452E-01  7.34425948E+00
  24   24   24     O    8   --   1.25736755E+02  9.23856746E+00 -5.74936240E-01  7.28959690E+00
  25   25   25     Na   11  --   5.76439067E+01  1.02451946E+01 -3.76828615E-01  6.12902510E+00
  26   26   26     Na   11  --   5.63264066E+01  1.02490707E+01 -6.23336161E-01  6.13088738E+00
  27   27   27     Na   11  --   5.78001298E+01  9.99074593E+00 -1.10431630E-01  6.12849850E+00
  28   28   28     P    15  --   2.15445036E+01  1.30396612E+01  6.00257375E+00  1.32310213E+00
  29   29   29     V    23  --   5.21748458E+01  1.98829430E+01  4.13733866E-01  1.08018418E+01
  30   30   30     V    23  --   5.23298906E+01  2.02280627E+01 -6.28265125E-01  1.07981640E+01
  31   31   31     As   33  --   5.30293380E+01  2.96105011E+01 -1.76937635E+00  1.22306011E+01
  32   32   32     Nb   41  --   7.82878400E+01  3.69056228E+01 -3.44635417E+00  1.03939123E+01
  33   33   33     Nb   41  --   7.81208551E+01  3.67693260E+01 -2.90853867E+00  1.03924281E+01
  34   34   34     Cs   55  --   2.32093726E+02  5.28471311E+01 -8.88820655E-01  8.15374002E+00
  35   35   35     Cs   55  --   2.23807020E+02  5.26659461E+01 -1.10365876E+00  8.14705682E+00
  36   36   36     Cs   55  --   2.11373907E+02  5.49588517E+01 -7.29241322E+00  8.15403804E+00
  37   37   37     Cs   55  --   2.32646401E+02  5.27149861E+01 -8.60141071E-01  8.14960186E+00
  38   38   38     Cs   55  --   2.16065306E+02  5.24121141E+01  6.22502559E-01  8.15337606E+00
  39   39   39     Cs   55  --   2.22529216E+02  5.30567887E+01 -3.31409566E+00  8.12324913E+00
  40   40   40     Cs   55  --   2.42380348E+02  5.27829758E+01  2.28560967E-01  8.14428768E+00
  41   41   41     Cs   55  --   2.30928975E+02  5.29032082E+01 -2.93052245E-01  8.12254918E+00
  42   42   42     Cs   55  --   2.29242664E+02  5.20525950E+01 -9.42820044E-01  8.15637932E+00
  43   43   43     Cs   55  --   2.16992423E+02  5.45650610E+01 -9.67731557E-01  8.15143117E+00
  44   44   44     Cs   55  --   2.31024719E+02  5.27183927E+01 -1.17348627E+00  8.14599423E+00
  45   45   45     Cs   55  --   2.44029884E+02  6.05612525E+01  6.51736372E+00  8.13481156E+00
  46   46   46     Cs   55  --   2.23504271E+02  5.22988286E+01  1.22727907E+00  8.13146027E+00
  47   47   47     Cs   55  --   2.25181991E+02  5.23357432E+01  4.30525847E-01  8.13975808E+00
  48   48   48     Cs   55  --   2.32572644E+02  5.20814812E+01 -1.02265309E+00  8.13803650E+00
------------------------------------------------------------------------------------------------
  Sum                            6.80903920E+03  1.21170677E+03 -2.66631162E-12  3.71999998E+02
```

The error bar is the root of the sum of the squares of the two changes in each element's mean. It covers the settings and the choice between these two functionals, and not the choice of how to divide space.

| Element | First run (e) | Lighter settings (e) | HSE06 (e) | ± |
| --- | --- | --- | --- | --- |
| Cs | +0.848 | +0.850 | +0.857 | 0.008 |
| Na | +0.871 | +0.871 | +0.871 | 0.001 |
| Nb | +2.552 | +2.547 | +2.607 | 0.060 |
| V | +2.157 | +2.140 | +2.200 | 0.062 |
| As | +2.718 | +2.713 | +2.769 | 0.056 |
| P | +3.699 | +3.688 | +3.677 | 0.016 |
| O | -1.298 | -1.297 | -1.314 | 0.016 |

Hirshfeld's rule divides space otherwise. It shares the density at each point among the atoms in proportion to their free, neutral densities, and usually gives smaller charges. Here it was applied to the smooth valence density of the first run.

```
* Integrated atomic properties
# Integrable properties 1 to 4
# Id   cp   ncp   Name  Z   mult     Volume            Pop             Lap          electrons
  1    1    1      O    8   --   6.60598789E+01  8.39205864E+00 -2.56764031E+00  6.38170515E+00
  2    2    2      O    8   --   7.09897763E+01  8.47869495E+00 -2.16559384E+00  6.46489578E+00
  3    3    3      O    8   --   6.95311629E+01  8.36604855E+00 -2.23640785E+00  6.40733374E+00
  4    4    4      O    8   --   6.92376514E+01  8.36972524E+00 -2.55792486E+00  6.37124777E+00
  5    5    5      O    8   --   7.11648181E+01  8.43267538E+00 -2.20649186E+00  6.45242872E+00
  6    6    6      O    8   --   7.06166253E+01  8.39667775E+00 -2.18172362E+00  6.42883749E+00
  7    7    7      O    8   --   7.11964594E+01  8.41297337E+00 -2.19411974E+00  6.43510624E+00
  8    8    8      O    8   --   6.76638870E+01  8.40166607E+00 -2.02476370E+00  6.40307217E+00
  9    9    9      O    8   --   6.71870029E+01  8.36658649E+00 -2.60279041E+00  6.36609653E+00
  10   10   10     O    8   --   7.17108357E+01  8.47453558E+00 -2.18051309E+00  6.46699432E+00
  11   11   11     O    8   --   6.93026090E+01  8.38675052E+00 -2.06965107E+00  6.37917957E+00
  12   12   12     O    8   --   6.42151587E+01  8.41510872E+00 -2.59140177E+00  6.37000403E+00
  13   13   13     O    8   --   7.24840364E+01  8.43698967E+00 -2.18988527E+00  6.46255308E+00
  14   14   14     O    8   --   7.19268442E+01  8.39419572E+00 -1.99174012E+00  6.40883494E+00
  15   15   15     O    8   --   6.96556425E+01  8.41832851E+00 -1.99090017E+00  6.42024643E+00
  16   16   16     O    8   --   7.09576663E+01  8.44510273E+00 -2.17622555E+00  6.46029746E+00
  17   17   17     O    8   --   6.92092840E+01  8.40041255E+00 -1.99352203E+00  6.41684151E+00
  18   18   18     O    8   --   7.03613281E+01  8.36606129E+00 -2.04571226E+00  6.39385021E+00
  19   19   19     O    8   --   6.79913659E+01  8.44378762E+00 -2.02643774E+00  6.40694538E+00
  20   20   20     O    8   --   6.68531023E+01  8.38195893E+00 -2.23652351E+00  6.42075757E+00
  21   21   21     O    8   --   7.06265189E+01  8.46635672E+00 -2.18666044E+00  6.46265126E+00
  22   22   22     O    8   --   7.05249641E+01  8.36178308E+00 -2.07284421E+00  6.38402836E+00
  23   23   23     O    8   --   7.06452467E+01  8.39726418E+00 -2.22643616E+00  6.40872163E+00
  24   24   24     O    8   --   7.11371050E+01  8.45515989E+00 -2.20053823E+00  6.44223984E+00
  25   25   25     Na   11  --   1.11357872E+02  1.06709341E+01  1.38183655E+00  6.77291565E+00
  26   26   26     Na   11  --   1.09907123E+02  1.07898736E+01  1.33812211E+00  6.77012971E+00
  27   27   27     Na   11  --   1.13044154E+02  1.07271273E+01  1.34397647E+00  6.76494731E+00
  28   28   28     P    15  --   1.06271563E+02  1.44080264E+01  5.59423085E+00  4.68215376E+00
  29   29   29     V    23  --   1.45261603E+02  2.22022068E+01  3.70277736E+00  1.25759323E+01
  30   30   30     V    23  --   1.44828368E+02  2.19693722E+01  3.70429596E+00  1.25646007E+01
  31   31   31     As   33  --   1.28245976E+02  3.12121577E+01  3.92317301E+00  1.43729406E+01
  32   32   32     Nb   41  --   1.79077970E+02  4.19736817E+01  4.26240850E+00  1.22902656E+01
  33   33   33     Nb   41  --   1.78317183E+02  3.88972272E+01  4.26100266E+00  1.22967919E+01
  34   34   34     Cs   55  --   2.64669554E+02  5.50859656E+01  1.47320695E+00  8.59411184E+00
  35   35   35     Cs   55  --   2.59667581E+02  5.30195655E+01  1.58966484E+00  8.60794602E+00
  36   36   36     Cs   55  --   2.49938489E+02  5.32710132E+01  1.73924871E+00  8.64625076E+00
  37   37   37     Cs   55  --   2.68831046E+02  5.27905893E+01  1.45164255E+00  8.59455030E+00
  38   38   38     Cs   55  --   2.50403236E+02  5.26764873E+01  1.62932049E+00  8.62034411E+00
  39   39   39     Cs   55  --   2.59598868E+02  5.31146205E+01  1.57140408E+00  8.58512883E+00
  40   40   40     Cs   55  --   2.70876467E+02  5.27938772E+01  1.51503075E+00  8.56280582E+00
  41   41   41     Cs   55  --   2.58567299E+02  5.28623117E+01  1.58068397E+00  8.54826890E+00
  42   42   42     Cs   55  --   2.66231375E+02  5.29260557E+01  1.58088071E+00  8.62864330E+00
  43   43   43     Cs   55  --   2.54210170E+02  5.35563268E+01  1.69010909E+00  8.63537577E+00
  44   44   44     Cs   55  --   2.66581082E+02  5.33960274E+01  1.49248563E+00  8.59455617E+00
  45   45   45     Cs   55  --   2.70769368E+02  5.28607401E+01  1.40824156E+00  8.55825921E+00
  46   46   46     Cs   55  --   2.59849749E+02  5.33327747E+01  1.56455662E+00  8.59024280E+00
  47   47   47     Cs   55  --   2.59625224E+02  5.27331548E+01  1.56992770E+00  8.57778567E+00
  48   48   48     Cs   55  --   2.61658905E+02  5.29557428E+01  1.54822068E+00  8.55018310E+00
------------------------------------------------------------------------------------------------
  Sum                            6.80903920E+03  1.20208676E+03 -1.55768509E-10  3.71999999E+02
```

critic2 took 60.3 s, reading the grids included, with 16 threads (AMD EPYC).

| Element | Valence | Mean N | Hirshfeld charge (e) | Bader charge (e) |
| --- | --- | --- | --- | --- |
| Cs | 9 | 8.593 | +0.407 | +0.848 |
| Na | 7 | 6.769 | +0.231 | +0.871 |
| Nb | 13 | 12.294 | +0.706 | +2.552 |
| V | 13 | 12.570 | +0.430 | +2.157 |
| As | 15 | 14.373 | +0.627 | +2.718 |
| P | 5 | 4.682 | +0.318 | +3.699 |
| O | 6 | 6.417 | -0.417 | -1.298 |

The nominal charges are oxidation states that were assumed with the composition, and not calculated, so they need not be this structure's. Against them the mean Bader charges are Cs +0.85 for +1 (85%), Na +0.87 for +1 (87%), Nb +2.55 for +5 (51%), V +2.16 for +5 (43%), As +2.72 for +5 (54%), P +3.70 for +5 (74%) and O -1.30 for -2 (65%).

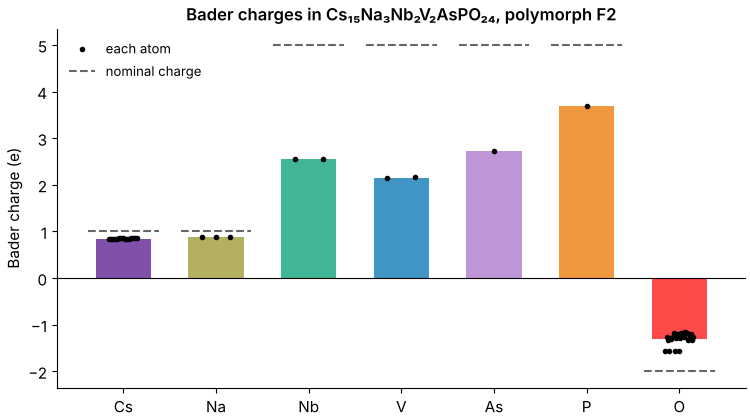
Ordering F2-16 (P1). The Bader charge of each atom (dots) and each element's mean (bars), with the assumed nominal charges (dashed).

Neighbours are pairs with no third atom in the sphere that they span, and within 1.2 times either atom's nearest distance, with each distance scaled by the two covalent radii. A contact with under a fifth of the density of the densest one between the same elements is left out, as is one whose line dips twice. Along each pair's straight line the density of all electrons was interpolated, and its least value found. That lies close to the bond critical point of an unbent bond. It is low where closed shells touch, and higher where electrons are shared. Its place divides the distance into two radii.

| Pair | Distance (Å) | In the cell | Least density (e/Å³) | First radius (Å) | Second radius (Å) |
| --- | --- | --- | --- | --- | --- |
| P–O1 | 1.550 | 1 | 1.473 | 0.62 | 0.93 |
| P–O4 | 1.550 | 1 | 1.475 | 0.62 | 0.93 |
| P–O9 | 1.553 | 1 | 1.464 | 0.62 | 0.93 |
| P–O12 | 1.558 | 1 | 1.450 | 0.62 | 0.93 |
| V1–O14 | 1.712 | 1 | 1.363 | 0.87 | 0.84 |
| V1–O17 | 1.713 | 1 | 1.354 | 0.87 | 0.84 |
| V2–O15 | 1.714 | 1 | 1.350 | 0.87 | 0.84 |
| V2–O8 | 1.715 | 1 | 1.348 | 0.87 | 0.84 |
| V2–O11 | 1.719 | 1 | 1.334 | 0.88 | 0.84 |
| V1–O19 | 1.720 | 1 | 1.332 | 0.88 | 0.84 |
| V2–O18 | 1.723 | 1 | 1.319 | 0.88 | 0.84 |
| V1–O22 | 1.724 | 1 | 1.314 | 0.88 | 0.84 |
| As–O6 | 1.697 | 1 | 1.353 | 0.81 | 0.88 |
| As–O3 | 1.704 | 1 | 1.331 | 0.82 | 0.89 |
| As–O23 | 1.705 | 1 | 1.328 | 0.82 | 0.89 |
| As–O20 | 1.706 | 1 | 1.322 | 0.82 | 0.89 |
| Nb2–O16 | 1.846 | 1 | 1.239 | 0.98 | 0.87 |
| Nb1–O2 | 1.849 | 1 | 1.230 | 0.98 | 0.87 |
| Nb1–O7 | 1.849 | 1 | 1.229 | 0.98 | 0.87 |
| Nb2–O21 | 1.852 | 1 | 1.220 | 0.98 | 0.87 |
| Nb2–O24 | 1.854 | 1 | 1.210 | 0.98 | 0.87 |
| Nb1–O10 | 1.858 | 1 | 1.202 | 0.98 | 0.87 |
| Nb2–O13 | 1.860 | 1 | 1.194 | 0.99 | 0.87 |
| Nb1–O5 | 1.862 | 1 | 1.185 | 0.99 | 0.88 |
| Na2–O20 | 2.278 | 1 | 0.149 | 1.05 | 1.23 |
| Na3–O5 | 2.321 | 1 | 0.145 | 1.04 | 1.28 |
| Na1–O12 | 2.334 | 1 | 0.146 | 1.05 | 1.28 |
| Na3–O23 | 2.353 | 1 | 0.127 | 1.06 | 1.29 |
| Na1–O3 | 2.380 | 1 | 0.120 | 1.07 | 1.31 |
| Cs13–O16 | 2.820 | 1 | 0.167 | 1.55 | 1.27 |
| Cs9–O14 | 2.856 | 1 | 0.154 | 1.57 | 1.29 |
| Cs1–O13 | 2.860 | 1 | 0.154 | 1.57 | 1.29 |
| Cs9–O10 | 2.900 | 1 | 0.144 | 1.59 | 1.30 |
| Cs9–O1 | 2.902 | 1 | 0.147 | 1.60 | 1.31 |
| Cs3–O8 | 2.908 | 1 | 0.144 | 1.60 | 1.31 |
| Cs6–O21 | 2.912 | 1 | 0.140 | 1.60 | 1.31 |
| Cs13–O9 | 2.948 | 1 | 0.130 | 1.62 | 1.33 |
| Cs7–O2 | 2.953 | 1 | 0.129 | 1.62 | 1.33 |
| Cs3–O12 | 2.965 | 1 | 0.130 | 1.60 | 1.36 |
| Cs3–O21 | 2.976 | 1 | 0.127 | 1.64 | 1.34 |
| Cs14–O5 | 2.983 | 1 | 0.124 | 1.64 | 1.34 |
| Cs1–O9 | 2.984 | 1 | 0.120 | 1.64 | 1.34 |
| Cs15–O20 | 3.027 | 1 | 0.118 | 1.63 | 1.39 |
| Cs7–O20 | 3.028 | 1 | 0.117 | 1.64 | 1.39 |
| Cs10–O1 | 3.036 | 1 | 0.117 | 1.67 | 1.37 |
| Cs9–O4 | 3.038 | 1 | 0.113 | 1.64 | 1.40 |
| Cs8–O12 | 3.039 | 1 | 0.101 | 1.67 | 1.37 |
| Cs3–O3 | 3.048 | 1 | 0.113 | 1.65 | 1.40 |
| Cs11–O1 | 3.048 | 1 | 0.110 | 1.65 | 1.40 |
| Cs4–O4 | 3.052 | 1 | 0.103 | 1.68 | 1.37 |
| Cs3–O23 | 3.074 | 1 | 0.107 | 1.66 | 1.41 |
| Cs10–O12 | 3.095 | 1 | 0.104 | 1.67 | 1.42 |
| Cs3–O4 | 3.097 | 1 | 0.102 | 1.67 | 1.42 |
| Cs6–O1 | 3.104 | 1 | 0.090 | 1.71 | 1.40 |
| Cs5–O6 | 3.106 | 1 | 0.101 | 1.68 | 1.43 |
| Cs2–O6 | 3.110 | 1 | 0.100 | 1.68 | 1.43 |
| Cs5–O20 | 3.113 | 1 | 0.100 | 1.68 | 1.43 |
| Cs10–O6 | 3.115 | 1 | 0.100 | 1.68 | 1.43 |
| Cs12–O12 | 3.117 | 1 | 0.100 | 1.68 | 1.43 |
| Cs8–O6 | 3.175 | 1 | 0.077 | 1.75 | 1.43 |
| Cs12–O6 | 3.175 | 1 | 0.089 | 1.71 | 1.46 |
| Cs6–O3 | 3.202 | 1 | 0.078 | 1.76 | 1.44 |
| Cs6–O9 | 3.224 | 1 | 0.082 | 1.74 | 1.48 |
| Cs2–O23 | 3.229 | 1 | 0.080 | 1.74 | 1.49 |
| Cs8–O20 | 3.247 | 1 | 0.082 | 1.75 | 1.49 |
| Cs12–O1 | 3.275 | 1 | 0.077 | 1.77 | 1.51 |
| Cs13–O4 | 3.278 | 1 | 0.068 | 1.80 | 1.48 |
| Cs10–O3 | 3.320 | 1 | 0.069 | 1.79 | 1.53 |
| Cs7–O23 | 3.363 | 1 | 0.065 | 1.82 | 1.55 |
| Cs9–Nb2 | 3.567 | 1 | 0.065 | 1.89 | 1.68 |
| Cs8–As | 3.601 | 1 | 0.059 | 1.87 | 1.73 |
| Cs13–Cs3 | 3.652 | 1 | 0.067 | 1.83 | 1.83 |
| Cs13–Cs4 | 3.745 | 1 | 0.055 | 1.87 | 1.87 |
| Cs10–Cs6 | 3.779 | 1 | 0.050 | 1.89 | 1.89 |
| Cs1–Cs6 | 3.782 | 1 | 0.051 | 1.89 | 1.89 |
| Cs2–Cs7 | 3.782 | 1 | 0.049 | 1.89 | 1.89 |
| Cs15–Cs3 | 3.782 | 1 | 0.052 | 1.89 | 1.89 |
| Cs3–Cs6 | 3.795 | 1 | 0.047 | 1.90 | 1.90 |
| Cs11–Cs14 | 3.819 | 1 | 0.046 | 1.91 | 1.91 |
| Cs5–Cs8 | 3.825 | 1 | 0.046 | 1.91 | 1.91 |
| Cs10–Cs15 | 3.839 | 1 | 0.044 | 1.92 | 1.92 |
| Cs11–Cs13 | 3.890 | 1 | 0.039 | 1.95 | 1.95 |
| Cs11–Cs6 | 3.927 | 1 | 0.037 | 1.96 | 1.96 |
| Cs4–Cs6 | 3.928 | 1 | 0.036 | 1.96 | 1.96 |
| Cs3–Cs8 | 3.932 | 1 | 0.035 | 1.97 | 1.97 |
| Cs14–Cs5 | 3.941 | 1 | 0.036 | 1.97 | 1.97 |
| Cs13–Cs9 | 3.957 | 1 | 0.035 | 1.98 | 1.98 |
| Cs14–Cs4 | 3.959 | 1 | 0.035 | 1.98 | 1.98 |
| Cs1–Cs5 | 3.990 | 1 | 0.033 | 2.00 | 2.00 |
| Cs1–Cs11 | 3.991 | 1 | 0.034 | 2.00 | 2.00 |
| Cs14–Cs9 | 3.993 | 1 | 0.034 | 2.00 | 2.00 |
| Cs6–Cs9 | 4.002 | 1 | 0.031 | 2.00 | 2.00 |
| Cs15–Cs5 | 4.013 | 1 | 0.032 | 2.01 | 2.01 |
| Cs1–Cs13 | 4.031 | 1 | 0.030 | 2.02 | 2.02 |
| Cs10–Cs8 | 4.036 | 1 | 0.030 | 2.02 | 2.02 |
| Cs10–Cs12 | 4.054 | 1 | 0.029 | 2.03 | 2.03 |
| Cs2–Cs5 | 4.076 | 1 | 0.029 | 2.04 | 2.04 |
| Cs15–Cs2 | 4.086 | 1 | 0.027 | 2.04 | 2.04 |
| Cs12–Cs2 | 4.089 | 1 | 0.027 | 2.04 | 2.04 |
| Cs5–Cs7 | 4.103 | 1 | 0.026 | 2.05 | 2.05 |
| Cs10–Cs13 | 4.119 | 1 | 0.026 | 2.06 | 2.06 |
| Cs1–Cs14 | 4.122 | 1 | 0.026 | 2.06 | 2.06 |
| Cs2–Cs8 | 4.124 | 1 | 0.025 | 2.06 | 2.06 |
| Cs12–Cs3 | 4.124 | 1 | 0.026 | 2.06 | 2.06 |
| Cs14–Cs2 | 4.160 | 1 | 0.024 | 2.08 | 2.08 |
| Cs12–Cs9 | 4.163 | 1 | 0.024 | 2.08 | 2.08 |
| Cs12–Cs8 | 4.176 | 1 | 0.023 | 2.09 | 2.09 |
| Cs7–Cs9 | 4.221 | 1 | 0.022 | 2.11 | 2.11 |
| Cs1–Cs7 | 4.223 | 1 | 0.024 | 2.11 | 2.11 |
| Cs1–Cs4 | 4.225 | 1 | 0.022 | 2.11 | 2.11 |
| Cs12–Cs6 | 4.234 | 1 | 0.021 | 2.12 | 2.12 |
| Cs4–Cs9 | 4.238 | 1 | 0.023 | 2.12 | 2.12 |
| Cs12–Cs3 | 4.315 | 1 | 0.019 | 2.16 | 2.16 |
| Cs4–Cs7 | 4.337 | 1 | 0.018 | 2.17 | 2.17 |
| Cs12–Cs13 | 4.363 | 1 | 0.017 | 2.18 | 2.18 |
| Cs12–Cs15 | 4.413 | 1 | 0.016 | 2.21 | 2.21 |
| Cs14–Na2 | 3.300 | 1 | 0.033 | 1.98 | 1.32 |
| Cs6–Na1 | 3.350 | 1 | 0.029 | 2.01 | 1.34 |
| Cs13–Na1 | 3.368 | 1 | 0.029 | 2.02 | 1.35 |
| Cs15–Na1 | 3.409 | 1 | 0.027 | 2.05 | 1.36 |
| Cs15–Na2 | 3.416 | 1 | 0.027 | 2.05 | 1.37 |
| Cs7–Na3 | 3.421 | 1 | 0.027 | 2.05 | 1.37 |
| Cs14–Na3 | 3.453 | 1 | 0.027 | 2.07 | 1.38 |
| Cs15–Na3 | 3.530 | 1 | 0.021 | 2.12 | 1.41 |
| Cs7–Na2 | 3.547 | 1 | 0.025 | 2.13 | 1.42 |
| Cs8–Na1 | 3.559 | 1 | 0.022 | 2.14 | 1.42 |
| Cs8–Na2 | 3.567 | 1 | 0.022 | 2.14 | 1.43 |
| Cs8–Na3 | 3.614 | 1 | 0.022 | 2.17 | 1.45 |

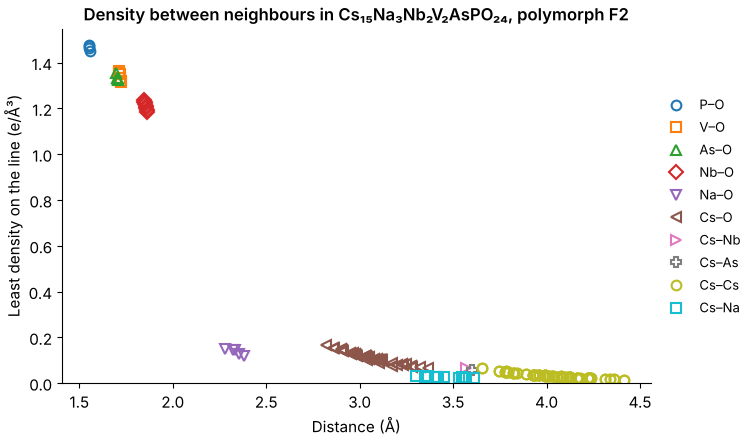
Ordering F2-16 (P1). The least electron density on the straight line between each pair of neighbours, against their distance.

This is the density in e/Å³ along the densest contact of each pair of elements, against the share of the way from the first atom to the second.

| Share | P–O, 1.55 Å | V–O, 1.71 Å | As–O, 1.70 Å | Nb–O, 1.85 Å | Na–O, 2.28 Å | Cs–O, 2.82 Å | Cs–Nb, 3.57 Å | Cs–As, 3.60 Å | Cs–Cs, 3.65 Å | Cs–Na, 3.30 Å |
| --- | --- | --- | --- | --- | --- | --- | --- | --- | --- | --- |
| 0.15 | 42 | 20.9 | 72.8 | 58.5 | 11.8 | 22.3 | 7.96 | 7.61 | 7.1 | 11.6 |
| 0.20 | 16.3 | 12.5 | 33.7 | 15 | 4.98 | 6.16 | 2.26 | 2.2 | 2.11 | 3.04 |
| 0.25 | 6.13 | 9.18 | 13.7 | 7.13 | 2.03 | 2.35 | 1.15 | 1.13 | 1.11 | 1.46 |
| 0.30 | 2.68 | 5.92 | 5.62 | 4.84 | 0.842 | 1.33 | 0.627 | 0.607 | 0.605 | 0.839 |
| 0.35 | 1.67 | 3.59 | 2.7 | 3.29 | 0.373 | 0.822 | 0.325 | 0.308 | 0.311 | 0.464 |
| 0.40 | 1.48 | 2.25 | 1.69 | 2.21 | 0.197 | 0.496 | 0.168 | 0.154 | 0.158 | 0.246 |
| 0.45 | 1.55 | 1.6 | 1.38 | 1.56 | 0.15 | 0.298 | 0.0947 | 0.0843 | 0.0877 | 0.129 |
| 0.50 | 1.75 | 1.37 | 1.37 | 1.28 | 0.173 | 0.196 | 0.0676 | 0.0603 | 0.0666 | 0.0689 |
| 0.55 | 2.06 | 1.44 | 1.53 | 1.26 | 0.255 | 0.167 | 0.0667 | 0.0633 | 0.084 | 0.0415 |
| 0.60 | 2.48 | 1.75 | 1.84 | 1.49 | 0.412 | 0.204 | 0.0884 | 0.089 | 0.15 | 0.0325 |
| 0.65 | 3.06 | 2.3 | 2.3 | 1.95 | 0.695 | 0.324 | 0.154 | 0.143 | 0.299 | 0.0416 |
| 0.70 | 3.84 | 3.13 | 2.98 | 2.7 | 1.21 | 0.587 | 0.347 | 0.247 | 0.589 | 0.0944 |
| 0.75 | 4.82 | 4.28 | 3.92 | 3.8 | 2.07 | 1.14 | 0.95 | 0.439 | 1.09 | 0.289 |
| 0.80 | 5.98 | 5.69 | 5.06 | 5.25 | 3.48 | 2.24 | 2.58 | 0.986 | 2.1 | 1 |
| 0.85 | 8.47 | 7.72 | 6.86 | 7.11 | 5.42 | 4.21 | 5.78 | 4.07 | 7.1 | 3.66 |

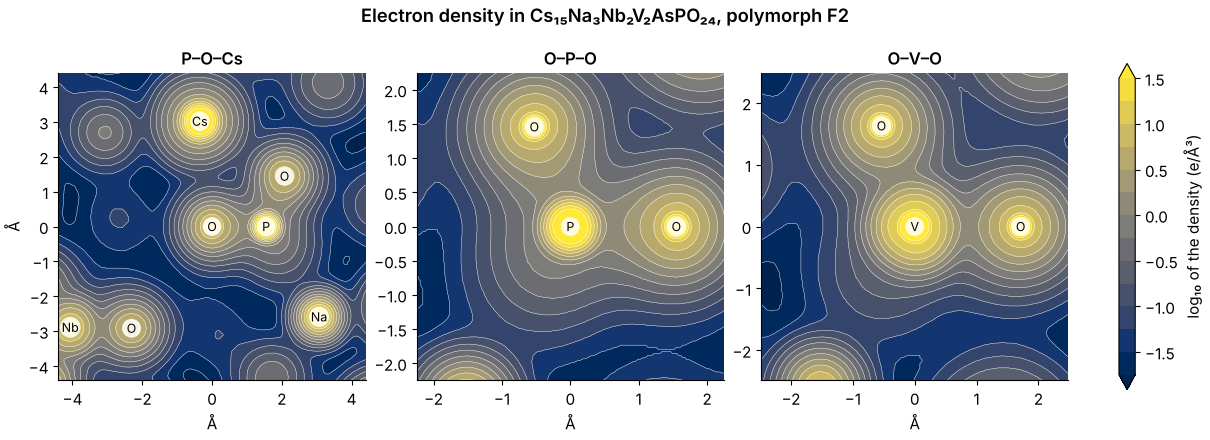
Ordering F2-16 (P1). The density of all electrons in planes through P–O–Cs, O–P–O and O–V–O, with contours a quarter of a decade apart. Atoms within 0.35 Å of a plane are labelled.

The electron localisation function, ELF, is near 1 where electrons pair, 0.5 in a uniform gas, and near 0 between closed shells. It was found from the smooth valence orbitals on a grid of 54×54×90 points, so it is only qualitative near a nucleus, and means nothing inside the cores. These are its values along the same lines.

| Share | P–O | V–O | As–O | Nb–O | Na–O | Cs–O | Cs–Nb | Cs–As | Cs–Cs | Cs–Na |
| --- | --- | --- | --- | --- | --- | --- | --- | --- | --- | --- |
| 0.25 | 0.31 | 0.73 | 0.44 | 0.79 | 0.32 | 0.87 | 0.89 | 0.90 | 0.91 | 0.90 |
| 0.30 | 0.53 | 0.70 | 0.54 | 0.78 | 0.30 | 0.89 | 0.85 | 0.87 | 0.88 | 0.90 |
| 0.35 | 0.70 | 0.59 | 0.63 | 0.71 | 0.14 | 0.87 | 0.73 | 0.76 | 0.80 | 0.85 |
| 0.40 | 0.79 | 0.42 | 0.70 | 0.56 | 0.03 | 0.76 | 0.41 | 0.41 | 0.51 | 0.74 |
| 0.45 | 0.83 | 0.29 | 0.73 | 0.38 | 0.02 | 0.46 | 0.11 | 0.09 | 0.11 | 0.50 |
| 0.50 | 0.84 | 0.30 | 0.74 | 0.31 | 0.09 | 0.15 | 0.04 | 0.03 | 0.03 | 0.17 |
| 0.55 | 0.85 | 0.46 | 0.76 | 0.39 | 0.37 | 0.06 | 0.03 | 0.04 | 0.08 | 0.03 |
| 0.60 | 0.84 | 0.67 | 0.77 | 0.58 | 0.64 | 0.17 | 0.04 | 0.09 | 0.44 | 0.01 |
| 0.65 | 0.82 | 0.78 | 0.78 | 0.75 | 0.77 | 0.47 | 0.06 | 0.17 | 0.78 | 0.01 |
| 0.70 | 0.77 | 0.80 | 0.75 | 0.81 | 0.82 | 0.75 | 0.20 | 0.26 | 0.87 | 0.04 |
| 0.75 | 0.68 | 0.76 | 0.67 | 0.79 | 0.83 | 0.84 | 0.59 | 0.39 | 0.90 | 0.24 |

| Pair | Mean ELF where the density is least |
| --- | --- |
| P–O | 0.79 |
| V–O | 0.32 |
| As–O | 0.74 |
| Nb–O | 0.34 |
| Na–O | 0.02 |
| Cs–O | 0.05 |
| Cs–Nb | 0.03 |
| Cs–As | 0.03 |
| Cs–Cs | 0.01 |
| Cs–Na | 0.01 |

Its maxima above 0.6 that lie over 0.45 Å from every nucleus mark bonding pairs, lone pairs, or the closed outer shell of an anion or a cation. One this close to a heavy atom can lie inside its core. In a void with almost no density the function is unreliable. Those over 0.5 Å beyond the nearest atom's covalent radius aren't listed. This is the highest beside each site.

| Nearest site | ELF | Fractional position | Distance (Å) | Next nearest | Its distance (Å) |
| --- | --- | --- | --- | --- | --- |
| Cs3 | 0.92 | 0.741 0.315 0.111 | 0.89 | O8 | 2.31 |
| Cs9 | 0.92 | 0.074 0.333 0.422 | 0.88 | O1 | 2.29 |
| Cs1 | 0.92 | 0.556 0.796 0.511 | 0.86 | O9 | 2.68 |
| Cs11 | 0.92 | 0.074 0.722 0.456 | 0.87 | O1 | 2.67 |
| Cs4 | 0.92 | 0.389 0.222 0.556 | 0.89 | O17 | 2.66 |
| Cs7 | 0.92 | 0.630 0.519 0.744 | 0.86 | O2 | 2.49 |
| Cs10 | 0.92 | 0.074 0.778 0.200 | 0.88 | O16 | 2.51 |
| Cs13 | 0.91 | 0.833 0.907 0.300 | 0.91 | O9 | 2.42 |
| Cs2 | 0.91 | 0.426 0.259 0.822 | 0.88 | O2 | 2.68 |
| Cs12 | 0.91 | 0.130 0.333 0.111 | 0.89 | O6 | 2.58 |
| Cs14 | 0.91 | 0.185 0.944 0.656 | 0.89 | O17 | 2.52 |
| Cs15 | 0.91 | 0.611 0.870 0.044 | 0.92 | Na1 | 2.55 |
| Cs5 | 0.91 | 0.241 0.722 0.867 | 0.88 | O6 | 2.70 |
| Cs6 | 0.91 | 0.296 0.481 0.356 | 0.86 | O21 | 2.46 |
| Cs8 | 0.91 | 0.019 0.481 0.000 | 0.92 | O8 | 2.53 |
| Nb1 | 0.89 | 0.093 0.481 0.678 | 0.59 | O5 | 1.71 |
| Nb2 | 0.89 | 0.296 0.944 0.333 | 0.55 | O16 | 1.68 |
| O6 | 0.87 | 0.315 0.481 0.956 | 0.58 | As | 1.97 |
| O20 | 0.87 | 0.611 0.630 0.867 | 0.62 | As | 1.98 |
| O23 | 0.87 | 0.667 0.333 0.978 | 0.61 | As | 1.97 |
| O3 | 0.87 | 0.481 0.537 0.133 | 0.64 | As | 1.99 |
| O24 | 0.87 | 0.519 0.852 0.211 | 0.59 | Na1 | 1.77 |
| O4 | 0.87 | 0.741 0.352 0.389 | 0.60 | P | 1.93 |
| O12 | 0.87 | 0.889 0.463 0.167 | 0.61 | P | 1.96 |
| O1 | 0.87 | 0.019 0.500 0.367 | 0.61 | P | 1.92 |
| O9 | 0.87 | 0.685 0.648 0.389 | 0.60 | P | 1.90 |
| O7 | 0.87 | 0.037 0.741 0.733 | 0.60 | Na2 | 1.92 |
| O13 | 0.87 | 0.315 0.926 0.500 | 0.60 | Cs1 | 2.45 |
| O5 | 0.87 | 0.000 0.278 0.778 | 0.59 | Na3 | 1.78 |
| O10 | 0.87 | 0.185 0.463 0.511 | 0.57 | Nb1 | 2.43 |
| O16 | 0.87 | 0.056 0.963 0.300 | 0.59 | Cs13 | 2.33 |
| O21 | 0.86 | 0.389 0.278 0.311 | 0.63 | Cs6 | 2.32 |
| O2 | 0.86 | 0.426 0.500 0.711 | 0.59 | Nb1 | 2.40 |
| O11 | 0.86 | 0.926 0.889 0.878 | 0.62 | Na2 | 1.71 |
| O22 | 0.86 | 0.722 0.111 0.800 | 0.58 | Na3 | 1.80 |
| O18 | 0.86 | 0.833 0.889 0.144 | 0.61 | Na1 | 1.89 |
| O14 | 0.86 | 0.796 0.093 0.533 | 0.58 | V1 | 2.27 |
| O17 | 0.86 | 0.389 0.019 0.711 | 0.59 | V1 | 2.20 |
| O15 | 0.86 | 0.259 0.926 0.000 | 0.61 | V2 | 2.28 |
| O8 | 0.86 | 0.944 0.259 0.022 | 0.61 | V2 | 2.28 |
| O19 | 0.86 | 0.722 0.741 0.700 | 0.60 | Na2 | 2.02 |
| V1 | 0.83 | 0.630 0.963 0.711 | 0.52 | O22 | 1.56 |
| V2 | 0.83 | 0.000 0.944 0.000 | 0.51 | O11 | 1.55 |

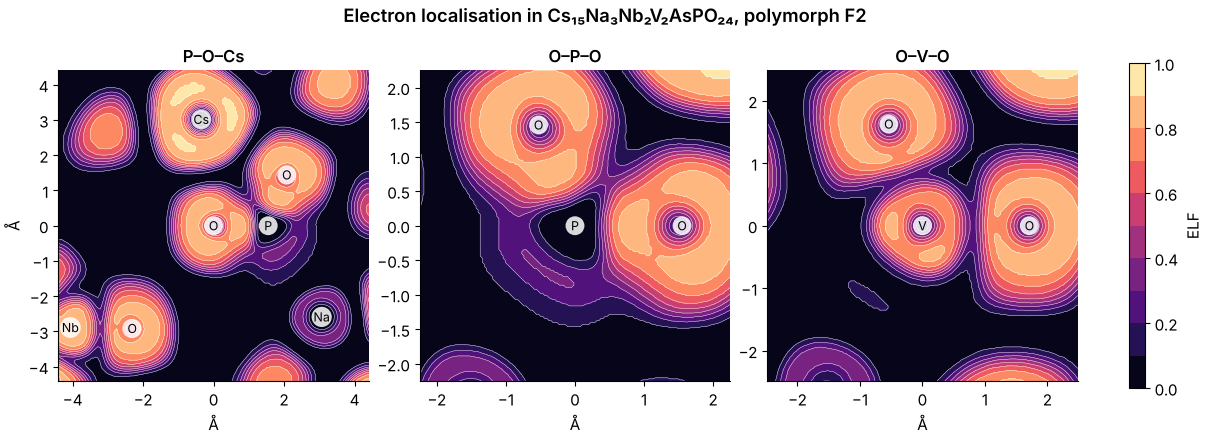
Ordering F2-16 (P1). The electron localisation function of the valence electrons in planes through P–O–Cs, O–P–O and O–V–O. Atoms within 0.35 Å of a plane are labelled, and values inside their cores mean nothing. Any specks or ragged edges where the density is low are numerical noise.

VASP averages an electron's electrostatic energy in the smooth density over a small sphere round each nucleus. Between atoms of one element, a lower energy tends to bind the core electrons more tightly. It isn't a core level, which also feels exchange and correlation, and the true shape of the atom's own shells inside its sphere. So calculated core levels can split by more or less. These are VASP's values in eV, with the atoms in order of atomic number.

```
 average (electrostatic) potential at core
       1-119.6358       2-119.7925       3-119.9585       4-119.6420       5-119.7567
       6-119.8757       7-119.7982       8-119.9097       9-119.7208      10-119.7901
      11-119.9182      12-119.6682      13-119.7433      14-119.9214      15-119.8921
      16-119.7409      17-119.8976      18-119.8959      19-119.8986      20-119.9638
      21-119.7269      22-119.8742      23-119.9563      24-119.6860      25 -49.4459
      26 -49.3790      27 -49.4296      28-135.0782      29-103.6359      30-103.6619
      31 -39.0916      32-111.1351      33-111.0474      34 -74.7608      35 -74.3645
      36 -74.2273      37 -74.7444      38 -74.2803      39 -74.9093      40 -74.8770
      41 -74.8601      42 -74.3595      43 -74.1155      44 -74.6943      45 -74.9297
      46 -74.8328      47 -74.7160      48 -74.9550
```

| Site | Energy at the core (eV) | Below the element's mean (eV) | Madelung potential of the Bader charges (V) | Of the nominal charges (V) |
| --- | --- | --- | --- | --- |
| Cs1 | -74.761 | +0.12 | -6.82 | -8.54 |
| Cs2 | -74.365 | -0.28 | -7.28 | -8.93 |
| Cs3 | -74.227 | -0.41 | -7.35 | -9.47 |
| Cs4 | -74.744 | +0.10 | -6.80 | -8.51 |
| Cs5 | -74.280 | -0.36 | -7.33 | -9.01 |
| Cs6 | -74.909 | +0.27 | -7.27 | -9.70 |
| Cs7 | -74.877 | +0.24 | -6.82 | -8.78 |
| Cs8 | -74.860 | +0.22 | -7.48 | -9.51 |
| Cs9 | -74.359 | -0.28 | -7.09 | -9.19 |
| Cs10 | -74.115 | -0.53 | -7.46 | -9.37 |
| Cs11 | -74.694 | +0.05 | -6.86 | -8.74 |
| Cs12 | -74.930 | +0.29 | -6.62 | -8.00 |
| Cs13 | -74.833 | +0.19 | -7.24 | -9.55 |
| Cs14 | -74.716 | +0.07 | -7.19 | -9.64 |
| Cs15 | -74.955 | +0.31 | -6.86 | -9.02 |
| Na1 | -49.446 | +0.03 | -10.91 | -14.70 |
| Na2 | -49.379 | -0.04 | -11.10 | -14.90 |
| Na3 | -49.430 | +0.01 | -10.96 | -14.67 |
| Nb1 | -111.135 | +0.04 | -27.01 | -48.36 |
| Nb2 | -111.047 | -0.04 | -27.09 | -48.49 |
| V1 | -103.636 | -0.01 | -26.39 | -52.74 |
| V2 | -103.662 | +0.01 | -26.59 | -53.03 |
| As | -39.092 | 0.00 | -31.89 | -53.73 |
| P | -135.078 | 0.00 | -44.79 | -59.57 |
| O1 | -119.636 | -0.18 | +20.84 | +26.86 |
| O2 | -119.793 | -0.03 | +13.96 | +24.20 |
| O3 | -119.959 | +0.14 | +15.10 | +24.73 |
| O4 | -119.642 | -0.18 | +20.75 | +26.76 |
| O5 | -119.757 | -0.06 | +14.19 | +23.87 |
| O6 | -119.876 | +0.06 | +14.97 | +25.20 |
| O7 | -119.798 | -0.02 | +13.88 | +23.55 |
| O8 | -119.910 | +0.09 | +12.63 | +24.80 |
| O9 | -119.721 | -0.10 | +20.96 | +26.82 |
| O10 | -119.790 | -0.03 | +14.13 | +24.05 |
| O11 | -119.918 | +0.10 | +12.74 | +24.50 |
| O12 | -119.668 | -0.15 | +20.69 | +26.42 |
| O13 | -119.743 | -0.08 | +13.94 | +23.86 |
| O14 | -119.921 | +0.10 | +12.81 | +25.50 |
| O15 | -119.892 | +0.07 | +12.78 | +25.55 |
| O16 | -119.741 | -0.08 | +13.81 | +23.89 |
| O17 | -119.898 | +0.08 | +12.69 | +25.42 |
| O18 | -119.896 | +0.08 | +12.69 | +24.77 |
| O19 | -119.899 | +0.08 | +12.89 | +25.07 |
| O20 | -119.964 | +0.14 | +15.34 | +25.01 |
| O21 | -119.727 | -0.09 | +13.92 | +23.85 |
| O22 | -119.874 | +0.05 | +12.93 | +24.75 |
| O23 | -119.956 | +0.14 | +15.18 | +24.87 |
| O24 | -119.686 | -0.13 | +13.91 | +23.51 |

The Madelung potentials are Ewald sums over point charges at the other nuclei. A higher one binds electrons more tightly, but it leaves out the atom's own charge and the shapes of its neighbours, so it need not follow small shifts. Their energy, E = ½ Σ qV, is -11.43 eV per atom with the Bader charges and -30.79 with the nominal ones.

### Ordering F2-38 (P1)

The cell has 48 atoms, and these vectors in Å, which fix the axes x, y and z and all fractional coordinates: a₁ = (8.4209, -0.0029, 0.0048); a₂ = (0.1426, 8.5476, -0.0035); a₃ = (3.9761, 0.0431, 14.0328). The density is that of r²SCAN+rVV10 in VASP at 600 eV, on a 2×2×2 mesh of k-points, and is tabulated on a grid of 144×144×250 points.

```
       N       E                     dE             d eps       ncg     rms          rms(c)
DAV:   1    -0.762757989380E+03   -0.76276E+03   -0.14189E+01  6248   0.259E+01    0.276E+01
DAV:   2    -0.762386337635E+03    0.37165E+00   -0.90713E+00  6760   0.277E+01    0.137E+01
DAV:   3    -0.762175244125E+03    0.21109E+00   -0.77320E+00  6808   0.312E+01    0.105E+01
DAV:   4    -0.760986990013E+03    0.11883E+01   -0.13155E+00  6896   0.100E+01    0.254E+00
DAV:   5    -0.760995329083E+03   -0.83391E-02   -0.44068E-01  6992   0.387E+00    0.219E+00
DAV:   6    -0.760986402012E+03    0.89271E-02   -0.30516E-02  6792   0.121E+00    0.118E+00
DAV:   7    -0.760986162688E+03    0.23932E-03   -0.50791E-03  6944   0.671E-01    0.913E-01
DAV:   8    -0.760983891360E+03    0.22713E-02   -0.28908E-03  6360   0.449E-01    0.345E-01
DAV:   9    -0.760983220174E+03    0.67119E-03   -0.16988E-03  6616   0.315E-01    0.127E-01
DAV:  10    -0.760983191058E+03    0.29117E-04   -0.23522E-04  5056   0.827E-02    0.325E-02
DAV:  11    -0.760983170284E+03    0.20774E-04   -0.11594E-05  3040   0.372E-02    0.177E-02
DAV:  12    -0.760983163689E+03    0.65948E-05   -0.10423E-05  3008   0.329E-02
   1 F= -.76098316E+03 E0= -.76098316E+03  d E =-.594854E-33
```

This is critic2's table, with the atoms in order of atomic number. Volumes are in bohr³, each of 0.14818 Å³. The last column has the valence electrons in each basin, and the columns cp, ncp and mult, which label the sites, aren't used. Nor are Pop and Lap, the sums of the whole density and its Laplacian, which the cusps spoil.

```
* Integrated atomic properties
# Integrable properties 1 to 4
# Id   cp   ncp   Name  Z   mult     Volume            Pop             Lap          electrons
  1    1    1      O    8   --   1.13542765E+02  9.44559001E+00  2.90402473E+00  7.31852484E+00
  2    2    2      O    8   --   1.15585863E+02  9.13673447E+00 -2.31810362E+00  7.15865991E+00
  3    3    3      O    8   --   1.25148463E+02  9.27366496E+00 -5.59979172E-02  7.26996239E+00
  4    4    4      O    8   --   1.13697812E+02  9.29137717E+00 -1.73582721E-01  7.31811260E+00
  5    5    5      O    8   --   1.16846346E+02  9.16861900E+00  6.37265663E-02  7.19678183E+00
  6    6    6      O    8   --   1.19944420E+02  9.23481987E+00 -8.04351807E-01  7.25536933E+00
  7    7    7      O    8   --   1.22770530E+02  9.17386811E+00 -5.61251967E-01  7.18644527E+00
  8    8    8      O    8   --   1.09910245E+02  9.62232806E+00 -4.21692917E-02  7.57444335E+00
  9    9    9      O    8   --   1.26653994E+02  9.35193748E+00  7.32004114E-01  7.31936031E+00
  10   10   10     O    8   --   1.23388724E+02  9.15028021E+00 -4.79148632E-01  7.17292049E+00
  11   11   11     O    8   --   1.20663362E+02  9.56969601E+00 -7.08015719E-01  7.57949487E+00
  12   12   12     O    8   --   1.18956521E+02  9.29749663E+00  2.84585632E-01  7.32838143E+00
  13   13   13     O    8   --   1.28265672E+02  9.25048911E+00  2.88062833E-01  7.28143051E+00
  14   14   14     O    8   --   1.25372715E+02  9.16223801E+00 -7.54698481E-01  7.16840237E+00
  15   15   15     O    8   --   1.13612827E+02  9.55257987E+00 -1.09223553E-01  7.57030416E+00
  16   16   16     O    8   --   1.22514024E+02  9.26671196E+00 -1.11074503E+00  7.25805046E+00
  17   17   17     O    8   --   1.14414297E+02  9.17976430E+00 -1.27567854E-01  7.17347216E+00
  18   18   18     O    8   --   1.24061487E+02  9.57175874E+00  1.13324454E+00  7.57097729E+00
  19   19   19     O    8   --   1.13112768E+02  9.17347094E+00  3.76086066E-01  7.17203354E+00
  20   20   20     O    8   --   1.20414760E+02  9.30676187E+00 -2.51654950E-01  7.27775461E+00
  21   21   21     O    8   --   1.20553083E+02  9.36789864E+00 -6.53208081E-01  7.25415306E+00
  22   22   22     O    8   --   1.23768162E+02  9.18053801E+00  1.32460395E-01  7.20526960E+00
  23   23   23     O    8   --   1.26239586E+02  9.27832979E+00 -1.04163726E+00  7.27743654E+00
  24   24   24     O    8   --   1.27795402E+02  9.30143326E+00  2.88726019E-01  7.28456406E+00
  25   25   25     Na   11  --   5.71738492E+01  1.02849452E+01  1.13760982E-02  6.13424382E+00
  26   26   26     Na   11  --   5.75132084E+01  1.01601169E+01 -8.89447976E-02  6.12720954E+00
  27   27   27     Na   11  --   5.57162355E+01  1.04696279E+01  2.57309601E-01  6.13299190E+00
  28   28   28     P    15  --   2.11000751E+01  1.12136443E+01  9.99944303E-01  1.29756438E+00
  29   29   29     V    23  --   5.21506136E+01  2.04524308E+01  3.11755933E-01  1.08437260E+01
  30   30   30     V    23  --   5.16575437E+01  2.01745255E+01  1.37150546E+00  1.08403048E+01
  31   31   31     As   33  --   5.38257717E+01  2.88854470E+01 -4.92135512E-01  1.22814670E+01
  32   32   32     Nb   41  --   7.89144101E+01  3.73005776E+01  6.06784403E-01  1.04490989E+01
  33   33   33     Nb   41  --   7.90226652E+01  3.72619901E+01  1.14169470E+00  1.04470918E+01
  34   34   34     Cs   55  --   2.21964426E+02  5.22448430E+01  1.02581440E+00  8.16127412E+00
  35   35   35     Cs   55  --   2.18327714E+02  5.26518679E+01  8.37341412E-02  8.15844662E+00
  36   36   36     Cs   55  --   2.15379884E+02  5.24380076E+01  9.63954081E-01  8.16175248E+00
  37   37   37     Cs   55  --   2.36744472E+02  5.41011790E+01  9.68218834E-02  8.14642568E+00
  38   38   38     Cs   55  --   2.13878445E+02  5.25234258E+01 -3.02592377E-01  8.16168144E+00
  39   39   39     Cs   55  --   2.28426713E+02  5.26319610E+01 -2.68961273E+00  8.14292821E+00
  40   40   40     Cs   55  --   2.43999397E+02  5.26051579E+01  1.26679173E+00  8.14502621E+00
  41   41   41     Cs   55  --   2.30915416E+02  5.30405829E+01 -3.58064156E-01  8.14078869E+00
  42   42   42     Cs   55  --   2.21624829E+02  5.28549883E+01 -1.02132843E-02  8.16700480E+00
  43   43   43     Cs   55  --   2.20716852E+02  5.25157605E+01  3.04633918E-01  8.15954813E+00
  44   44   44     Cs   55  --   2.31721677E+02  5.24553589E+01 -6.55370654E-02  8.15039387E+00
  45   45   45     Cs   55  --   2.46120723E+02  5.22170488E+01  3.26129804E-01  8.14325319E+00
  46   46   46     Cs   55  --   2.33998499E+02  5.27262434E+01  8.18992476E-01  8.14058209E+00
  47   47   47     Cs   55  --   2.24603043E+02  5.25215977E+01 -7.73095028E-01  8.14733963E+00
  48   48   48     Cs   55  --   2.32408946E+02  5.25102757E+01 -1.81861200E+00  8.14755210E+00
------------------------------------------------------------------------------------------------
  Sum                            6.81513923E+03  1.19954999E+03 -2.95496960E-12  3.72000000E+02
```

critic2 took 29.8 s, reading the grids included, with 16 threads (Intel(R) Xeon(R) Processor).

The basins hold 372.000 of the cell's 372 valence electrons, and fill 1009.90 of its 1009.90 Å³. An atom's charge is the valence count that the calculation gives it, less the electrons N in its basin. Its radius is that of a sphere of the basin's volume.

| Site | Atoms | Fractional position | Valence | N | Charge (e) | Volume (Å³) | Radius (Å) |
| --- | --- | --- | --- | --- | --- | --- | --- |
| Cs1 | 1 | 0.460 0.733 0.558 | 9 | 8.161 | +0.839 | 32.89 | 1.99 |
| Cs2 | 1 | 0.317 0.228 0.855 | 9 | 8.158 | +0.842 | 32.35 | 1.98 |
| Cs3 | 1 | 0.676 0.253 0.160 | 9 | 8.162 | +0.838 | 31.92 | 1.97 |
| Cs4 | 1 | 0.498 0.263 0.512 | 9 | 8.146 | +0.854 | 35.08 | 2.03 |
| Cs5 | 1 | 0.328 0.768 0.827 | 9 | 8.162 | +0.838 | 31.69 | 1.96 |
| Cs6 | 1 | 0.390 0.559 0.324 | 9 | 8.143 | +0.857 | 33.85 | 2.01 |
| Cs7 | 1 | 0.710 0.445 0.718 | 9 | 8.145 | +0.855 | 36.16 | 2.05 |
| Cs8 | 1 | 0.956 0.543 0.968 | 9 | 8.141 | +0.859 | 34.22 | 2.01 |
| Cs9 | 1 | 0.022 0.264 0.458 | 9 | 8.167 | +0.833 | 32.84 | 1.99 |
| Cs10 | 1 | 0.158 0.745 0.155 | 9 | 8.159 | +0.841 | 32.71 | 1.98 |
| Cs11 | 1 | 0.991 0.739 0.508 | 9 | 8.150 | +0.850 | 34.34 | 2.02 |
| Cs12 | 1 | 0.143 0.259 0.158 | 9 | 8.143 | +0.857 | 36.47 | 2.06 |
| Cs13 | 1 | 0.774 0.957 0.340 | 9 | 8.141 | +0.859 | 34.67 | 2.02 |
| Cs14 | 1 | 0.111 0.045 0.669 | 9 | 8.147 | +0.853 | 33.28 | 2.00 |
| Cs15 | 1 | 0.550 0.963 0.003 | 9 | 8.148 | +0.852 | 34.44 | 2.02 |
| Na1 | 1 | 0.689 0.743 0.156 | 7 | 6.134 | +0.866 | 8.47 | 1.26 |
| Na2 | 1 | 0.833 0.803 0.805 | 7 | 6.127 | +0.873 | 8.52 | 1.27 |
| Na3 | 1 | 0.847 0.194 0.872 | 7 | 6.133 | +0.867 | 8.26 | 1.25 |
| Nb1 | 1 | 0.326 0.012 0.329 | 13 | 10.449 | +2.551 | 11.69 | 1.41 |
| Nb2 | 1 | 0.513 0.510 0.989 | 13 | 10.447 | +2.553 | 11.71 | 1.41 |
| V1 | 1 | 0.667 0.989 0.675 | 13 | 10.844 | +2.156 | 7.73 | 1.23 |
| V2 | 1 | 0.152 0.490 0.694 | 13 | 10.840 | +2.160 | 7.65 | 1.22 |
| As | 1 | 0.842 0.503 0.318 | 15 | 12.281 | +2.719 | 7.98 | 1.24 |
| P | 1 | 0.996 0.001 0.996 | 5 | 1.298 | +3.702 | 3.13 | 0.91 |
| O1 | 1 | 0.035 0.535 0.328 | 6 | 7.319 | -1.319 | 16.83 | 1.59 |
| O2 | 1 | 0.349 0.477 0.705 | 6 | 7.159 | -1.159 | 17.13 | 1.60 |
| O3 | 1 | 0.524 0.570 0.108 | 6 | 7.270 | -1.270 | 18.55 | 1.64 |
| O4 | 1 | 0.801 0.309 0.331 | 6 | 7.318 | -1.318 | 16.85 | 1.59 |
| O5 | 1 | 0.031 0.357 0.771 | 6 | 7.197 | -1.197 | 17.31 | 1.60 |
| O6 | 1 | 0.295 0.512 0.987 | 6 | 7.255 | -1.255 | 17.77 | 1.62 |
| O7 | 1 | 0.076 0.677 0.719 | 6 | 7.186 | -1.186 | 18.19 | 1.63 |
| O8 | 1 | 0.966 0.181 0.999 | 6 | 7.574 | -1.574 | 16.29 | 1.57 |
| O9 | 1 | 0.702 0.606 0.403 | 6 | 7.319 | -1.319 | 18.77 | 1.65 |
| O10 | 1 | 0.162 0.449 0.577 | 6 | 7.173 | -1.173 | 18.28 | 1.63 |
| O11 | 1 | 0.966 0.941 0.901 | 6 | 7.580 | -1.580 | 17.88 | 1.62 |
| O12 | 1 | 0.836 0.559 0.207 | 6 | 7.328 | -1.328 | 17.63 | 1.61 |
| O13 | 1 | 0.315 0.955 0.454 | 6 | 7.281 | -1.281 | 19.01 | 1.66 |
| O14 | 1 | 0.789 0.054 0.568 | 6 | 7.168 | -1.168 | 18.58 | 1.64 |
| O15 | 1 | 0.176 0.968 0.998 | 6 | 7.570 | -1.570 | 16.84 | 1.59 |
| O16 | 1 | 0.122 0.980 0.308 | 6 | 7.258 | -1.258 | 18.15 | 1.63 |
| O17 | 1 | 0.464 0.032 0.680 | 6 | 7.173 | -1.173 | 16.95 | 1.59 |
| O18 | 1 | 0.874 0.922 0.082 | 6 | 7.571 | -1.571 | 18.38 | 1.64 |
| O19 | 1 | 0.694 0.790 0.679 | 6 | 7.172 | -1.172 | 16.76 | 1.59 |
| O20 | 1 | 0.630 0.652 0.899 | 6 | 7.278 | -1.278 | 17.84 | 1.62 |
| O21 | 1 | 0.368 0.223 0.316 | 6 | 7.254 | -1.254 | 17.86 | 1.62 |
| O22 | 1 | 0.724 0.066 0.770 | 6 | 7.205 | -1.205 | 18.34 | 1.64 |
| O23 | 1 | 0.602 0.311 0.960 | 6 | 7.277 | -1.277 | 18.71 | 1.65 |
| O24 | 1 | 0.489 0.904 0.239 | 6 | 7.285 | -1.285 | 18.94 | 1.65 |

For an error bar the charges were found again in r²SCAN with lighter settings: 500 eV, a 1×1×1 mesh, a grid of 120×120×216 points and no rVV10.

```
* Integrated atomic properties
# Integrable properties 1 to 4
# Id   cp   ncp   Name  Z   mult     Volume            Pop             Lap          electrons
  1    1    1      O    8   --   1.13474023E+02  9.36961180E+00  2.85123933E+00  7.31980287E+00
  2    2    2      O    8   --   1.15527184E+02  9.18288203E+00 -2.71876616E-01  7.15692791E+00
  3    3    3      O    8   --   1.25276836E+02  9.23528710E+00  1.46410742E-01  7.26765715E+00
  4    4    4      O    8   --   1.13704997E+02  9.32984467E+00 -3.09790259E-01  7.31957450E+00
  5    5    5      O    8   --   1.16714530E+02  9.17632912E+00  1.57266855E-01  7.19163865E+00
  6    6    6      O    8   --   1.20049333E+02  9.21923656E+00 -2.17799981E+00  7.25960991E+00
  7    7    7      O    8   --   1.22820026E+02  9.18642033E+00  1.24490201E+00  7.18542794E+00
  8    8    8      O    8   --   1.09843965E+02  9.63141330E+00 -4.79591635E-01  7.57286175E+00
  9    9    9      O    8   --   1.26762496E+02  9.30013630E+00  1.16635935E+00  7.32544913E+00
  10   10   10     O    8   --   1.23362068E+02  9.15650974E+00 -1.05050544E+00  7.16822410E+00
  11   11   11     O    8   --   1.20767811E+02  9.63009722E+00  1.11631993E-01  7.58270672E+00
  12   12   12     O    8   --   1.19023069E+02  9.32809432E+00 -5.90623678E-02  7.33137989E+00
  13   13   13     O    8   --   1.28240812E+02  9.26039234E+00 -6.45194088E-01  7.27625691E+00
  14   14   14     O    8   --   1.25235121E+02  9.10803515E+00 -8.61176947E-01  7.16342444E+00
  15   15   15     O    8   --   1.13546604E+02  9.59106345E+00 -1.43498319E+00  7.56978452E+00
  16   16   16     O    8   --   1.22601543E+02  9.20621333E+00  2.13808803E+00  7.26141336E+00
  17   17   17     O    8   --   1.14300078E+02  9.22154395E+00 -8.27515509E-03  7.17172252E+00
  18   18   18     O    8   --   1.24186591E+02  9.55736042E+00  4.60885768E-01  7.57366592E+00
  19   19   19     O    8   --   1.12994073E+02  9.15022762E+00  9.80391681E-01  7.16886409E+00
  20   20   20     O    8   --   1.20320520E+02  9.24700562E+00 -1.30378602E+00  7.27488965E+00
  21   21   21     O    8   --   1.20608040E+02  9.24506319E+00 -9.18152511E-01  7.25709313E+00
  22   22   22     O    8   --   1.23649657E+02  9.23228730E+00 -1.21681066E-01  7.19893450E+00
  23   23   23     O    8   --   1.26356715E+02  9.25529127E+00  1.02414298E-01  7.28021871E+00
  24   24   24     O    8   --   1.27762810E+02  9.23032570E+00 -7.63908804E-02  7.28193915E+00
  25   25   25     Na   11  --   5.72211621E+01  1.00730172E+01 -2.02585636E-02  6.13359225E+00
  26   26   26     Na   11  --   5.76280212E+01  1.00962583E+01 -1.07374711E-01  6.12714866E+00
  27   27   27     Na   11  --   5.58467688E+01  1.00295253E+01  9.17764505E-02  6.13332485E+00
  28   28   28     P    15  --   2.12630933E+01  1.11718819E+01 -3.19602374E-01  1.30875141E+00
  29   29   29     V    23  --   5.24104434E+01  2.05614542E+01  4.23606622E-01  1.08595464E+01
  30   30   30     V    23  --   5.18707394E+01  2.10018529E+01  3.02606484E+00  1.08551782E+01
  31   31   31     As   33  --   5.38395713E+01  2.90418329E+01 -3.44500154E-01  1.22827043E+01
  32   32   32     Nb   41  --   7.87712718E+01  3.71495187E+01 -7.20714520E-01  1.04519407E+01
  33   33   33     Nb   41  --   7.89460219E+01  3.68144338E+01 -4.70775176E-01  1.04502692E+01
  34   34   34     Cs   55  --   2.22302391E+02  5.30695896E+01  4.19051341E-03  8.16243379E+00
  35   35   35     Cs   55  --   2.18486250E+02  5.22845361E+01  6.84740487E-02  8.15876151E+00
  36   36   36     Cs   55  --   2.15388089E+02  5.19057221E+01  9.56966529E-01  8.16118327E+00
  37   37   37     Cs   55  --   2.36819849E+02  5.14878683E+01 -1.34837519E+00  8.14719415E+00
  38   38   38     Cs   55  --   2.14083743E+02  5.22944818E+01 -9.83291017E-03  8.16177939E+00
  39   39   39     Cs   55  --   2.28070383E+02  5.41650661E+01 -5.16226022E+00  8.13544386E+00
  40   40   40     Cs   55  --   2.43925304E+02  5.24813170E+01 -1.33597661E+00  8.14371198E+00
  41   41   41     Cs   55  --   2.30345384E+02  5.39213045E+01  3.92650511E+00  8.13208840E+00
  42   42   42     Cs   55  --   2.21797187E+02  5.22714127E+01  4.44825827E-01  8.16879027E+00
  43   43   43     Cs   55  --   2.20958164E+02  5.20894603E+01  1.02548678E-01  8.15978956E+00
  44   44   44     Cs   55  --   2.31841346E+02  5.23805492E+01 -1.05213306E+00  8.15104015E+00
  45   45   45     Cs   55  --   2.46421247E+02  5.54688340E+01  4.61373153E-01  8.14356774E+00
  46   46   46     Cs   55  --   2.33608029E+02  5.30848612E+01  1.45991267E+00  8.13188805E+00
  47   47   47     Cs   55  --   2.24350359E+02  5.11577940E+01 -8.21798693E-01  8.14440450E+00
  48   48   48     Cs   55  --   2.31815512E+02  5.19187094E+01  1.10623367E+00  8.13599622E+00
------------------------------------------------------------------------------------------------
  Sum                            6.81513923E+03  1.19897195E+03 -1.61159974E-12  3.71999996E+02
```

critic2 took 11.9 s, reading the grids included, with 16 threads (AMD EPYC).

Then they were found with those settings in the hybrid HSE06.

```
       N       E                     dE             d eps       ncg     rms          rms(c)
DAV:   1    -0.379482976920E+03   -0.37948E+03   -0.85163E+00   624   0.152E+01    0.467E+01
DAV:   2    -0.379454119419E+03    0.28858E-01   -0.64497E-01   816   0.553E+00    0.414E+01
DAV:   3    -0.379460621221E+03   -0.65018E-02   -0.94033E-02   832   0.197E+00    0.325E+01
DAV:   4    -0.379453654239E+03    0.69670E-02   -0.19308E-02   736   0.658E-01    0.248E+01
DAV:   5    -0.379453501263E+03    0.15298E-03   -0.10103E-02   656   0.495E-01    0.187E+01
DAV:   6    -0.379453393386E+03    0.10788E-03   -0.13141E-03   400   0.289E-01    0.141E+01
DAV:   7    -0.379453436114E+03   -0.42727E-04   -0.16022E-03   352   0.244E-01    0.107E+01
DAV:   8    -0.379453595020E+03   -0.15891E-03   -0.83984E-04   320   0.226E-01    0.818E+00
DAV:   9    -0.379453744749E+03   -0.14973E-03   -0.98764E-04   352   0.205E-01    0.622E+00
DAV:  10    -0.379453878729E+03   -0.13398E-03   -0.52040E-04   272   0.198E-01    0.476E+00
DAV:  11    -0.379453983367E+03   -0.10464E-03   -0.43205E-04   272   0.166E-01    0.366E+00
DAV:  12    -0.379454064293E+03   -0.80926E-04   -0.34773E-04   272   0.170E-01    0.282E+00
DAV:  13    -0.379454126017E+03   -0.61723E-04   -0.28130E-04   272   0.142E-01    0.219E+00
DAV:  14    -0.379454172556E+03   -0.46539E-04   -0.22413E-04   272   0.142E-01
   1 F= -.37945417E+03 E0= -.37945417E+03  d E =-.264015E-16
```

```
* Integrated atomic properties
# Integrable properties 1 to 4
# Id   cp   ncp   Name  Z   mult     Volume            Pop             Lap          electrons
  1    1    1      O    8   --   1.14086259E+02  9.38945047E+00  2.79274411E+00  7.33984999E+00
  2    2    2      O    8   --   1.15961127E+02  9.20352741E+00 -8.67577907E-02  7.17698026E+00
  3    3    3      O    8   --   1.25731983E+02  9.25418753E+00  1.30741841E-01  7.28658509E+00
  4    4    4      O    8   --   1.14316899E+02  9.35000284E+00 -3.26665625E-01  7.33988558E+00
  5    5    5      O    8   --   1.17043206E+02  9.19564884E+00  3.28672214E-02  7.21058302E+00
  6    6    6      O    8   --   1.20668497E+02  9.23941560E+00 -2.21788792E+00  7.27973413E+00
  7    7    7      O    8   --   1.23115732E+02  9.20460633E+00  1.17600443E+00  7.20313052E+00
  8    8    8      O    8   --   1.09953859E+02  9.63287307E+00 -5.42340913E-01  7.57416062E+00
  9    9    9      O    8   --   1.27369199E+02  9.31980343E+00  1.13832134E+00  7.34540970E+00
  10   10   10     O    8   --   1.23788629E+02  9.17754090E+00 -1.17782205E+00  7.18873601E+00
  11   11   11     O    8   --   1.20793751E+02  9.63077360E+00  1.56987112E-01  7.58329890E+00
  12   12   12     O    8   --   1.19462439E+02  9.34536852E+00 -7.20124111E-02  7.34892176E+00
  13   13   13     O    8   --   1.28868468E+02  9.28151462E+00 -6.52658044E-01  7.29716180E+00
  14   14   14     O    8   --   1.25646867E+02  9.12821231E+00 -8.63282672E-01  7.18337740E+00
  15   15   15     O    8   --   1.13741692E+02  9.59397940E+00 -1.39570087E+00  7.57250280E+00
  16   16   16     O    8   --   1.23181283E+02  9.22620577E+00  2.35175333E+00  7.28128928E+00
  17   17   17     O    8   --   1.14749952E+02  9.24203260E+00 -5.98402173E-03  7.19198873E+00
  18   18   18     O    8   --   1.24244621E+02  9.55857116E+00  5.34205202E-01  7.57477633E+00
  19   19   19     O    8   --   1.13297217E+02  9.16889711E+00  9.31428800E-01  7.18734632E+00
  20   20   20     O    8   --   1.20789670E+02  9.26581897E+00 -1.34889489E+00  7.29371642E+00
  21   21   21     O    8   --   1.21174635E+02  9.26522317E+00 -1.02947585E+00  7.27714066E+00
  22   22   22     O    8   --   1.23901819E+02  9.24967237E+00 -1.69227676E-01  7.21630043E+00
  23   23   23     O    8   --   1.26817130E+02  9.27336851E+00  1.22713897E-01  7.29837510E+00
  24   24   24     O    8   --   1.28245332E+02  9.24858392E+00 -1.17930816E-01  7.30013863E+00
  25   25   25     Na   11  --   5.74296515E+01  1.00742491E+01 -1.91802671E-02  6.13486180E+00
  26   26   26     Na   11  --   5.78080861E+01  1.00970538E+01 -1.23984819E-01  6.12799130E+00
  27   27   27     Na   11  --   5.60293432E+01  1.00301743E+01  1.06343813E-01  6.13403243E+00
  28   28   28     P    15  --   2.12843659E+01  1.11827115E+01 -3.09190104E-01  1.31939436E+00
  29   29   29     V    23  --   5.21182741E+01  2.05018559E+01  3.53399973E-01  1.08000547E+01
  30   30   30     V    23  --   5.15849937E+01  2.09412991E+01  2.98083272E+00  1.07954549E+01
  31   31   31     As   33  --   5.24837349E+01  2.89868752E+01 -3.44059782E-01  1.22261660E+01
  32   32   32     Nb   41  --   7.77992353E+01  3.70899172E+01 -9.08420289E-01  1.03922564E+01
  33   33   33     Nb   41  --   7.79607573E+01  3.67541930E+01 -4.62825568E-01  1.03902498E+01
  34   34   34     Cs   55  --   2.21650614E+02  5.30618651E+01  3.33381657E-02  8.15442961E+00
  35   35   35     Cs   55  --   2.17912326E+02  5.22765289E+01  1.17014725E-01  8.15076433E+00
  36   36   36     Cs   55  --   2.14807944E+02  5.18976758E+01  1.00448903E+00  8.15330376E+00
  37   37   37     Cs   55  --   2.36327097E+02  5.14796624E+01 -1.29630000E+00  8.13919051E+00
  38   38   38     Cs   55  --   2.13493853E+02  5.22868245E+01  2.12034492E-02  8.15391790E+00
  39   39   39     Cs   55  --   2.27784532E+02  5.41589296E+01 -5.03878142E+00  8.12952479E+00
  40   40   40     Cs   55  --   2.43677230E+02  5.24745713E+01 -1.25190175E+00  8.13738696E+00
  41   41   41     Cs   55  --   2.30058993E+02  5.39150641E+01  3.97843172E+00  8.12601969E+00
  42   42   42     Cs   55  --   2.21212928E+02  5.22629921E+01  4.98252199E-01  8.16051763E+00
  43   43   43     Cs   55  --   2.20383948E+02  5.20812446E+01  4.46713358E-02  8.15180331E+00
  44   44   44     Cs   55  --   2.31301100E+02  5.23724189E+01 -9.65152357E-01  8.14300037E+00
  45   45   45     Cs   55  --   2.46237356E+02  5.54603000E+01  5.54208240E-01  8.13549222E+00
  46   46   46     Cs   55  --   2.33393861E+02  5.30789270E+01  1.43542536E+00  8.12617482E+00
  47   47   47     Cs   55  --   2.23919671E+02  5.11505954E+01 -7.33689098E-01  8.13714792E+00
  48   48   48     Cs   55  --   2.31529070E+02  5.19116753E+01  9.64748969E-01  8.12947126E+00
------------------------------------------------------------------------------------------------
  Sum                            6.81513923E+03  1.19897288E+03 -1.75695014E-11  3.71999996E+02
```

The error bar is the root of the sum of the squares of the two changes in each element's mean. It covers the settings and the choice between these two functionals, and not the choice of how to divide space.

| Element | First run (e) | Lighter settings (e) | HSE06 (e) | ± |
| --- | --- | --- | --- | --- |
| Cs | +0.848 | +0.851 | +0.858 | 0.008 |
| Na | +0.869 | +0.869 | +0.868 | 0.001 |
| Nb | +2.552 | +2.549 | +2.609 | 0.060 |
| V | +2.158 | +2.143 | +2.202 | 0.061 |
| As | +2.719 | +2.717 | +2.774 | 0.057 |
| P | +3.702 | +3.691 | +3.681 | 0.015 |
| O | -1.299 | -1.298 | -1.315 | 0.016 |

Hirshfeld's rule divides space otherwise. It shares the density at each point among the atoms in proportion to their free, neutral densities, and usually gives smaller charges. Here it was applied to the smooth valence density of the first run.

```
* Integrated atomic properties
# Integrable properties 1 to 4
# Id   cp   ncp   Name  Z   mult     Volume            Pop             Lap          electrons
  1    1    1      O    8   --   6.89310488E+01  8.54343856E+00 -2.20240639E+00  6.43718256E+00
  2    2    2      O    8   --   6.98272905E+01  8.38839782E+00 -1.98622500E+00  6.41186924E+00
  3    3    3      O    8   --   7.06451108E+01  8.44389487E+00 -2.19569057E+00  6.43914778E+00
  4    4    4      O    8   --   6.91503975E+01  8.38825322E+00 -2.19568854E+00  6.43582669E+00
  5    5    5      O    8   --   6.84021228E+01  8.37887162E+00 -2.04905671E+00  6.40874407E+00
  6    6    6      O    8   --   7.10105637E+01  8.44115119E+00 -2.16945079E+00  6.46031623E+00
  7    7    7      O    8   --   7.04214785E+01  8.37791800E+00 -2.04255956E+00  6.39240241E+00
  8    8    8      O    8   --   6.50808963E+01  8.42512225E+00 -2.58418587E+00  6.36956442E+00
  9    9    9      O    8   --   7.17579971E+01  8.44309142E+00 -2.19474986E+00  6.43106666E+00
  10   10   10     O    8   --   7.17462259E+01  8.38598899E+00 -1.99848088E+00  6.41024705E+00
  11   11   11     O    8   --   6.68570596E+01  8.33819946E+00 -2.62649763E+00  6.34097763E+00
  12   12   12     O    8   --   6.89417072E+01  8.35932928E+00 -2.21256008E+00  6.41117112E+00
  13   13   13     O    8   --   7.30699007E+01  8.43420007E+00 -2.19068887E+00  6.46401555E+00
  14   14   14     O    8   --   7.20558546E+01  8.39998833E+00 -1.99100252E+00  6.40776456E+00
  15   15   15     O    8   --   6.70955221E+01  8.37327672E+00 -2.55777086E+00  6.38296792E+00
  16   16   16     O    8   --   7.13861118E+01  8.47245549E+00 -2.17033060E+00  6.46232261E+00
  17   17   17     O    8   --   6.91892114E+01  8.42293970E+00 -2.00683206E+00  6.41817066E+00
  18   18   18     O    8   --   6.83920359E+01  8.36010476E+00 -2.57654115E+00  6.35194453E+00
  19   19   19     O    8   --   6.82183928E+01  8.40136234E+00 -2.02178701E+00  6.40165894E+00
  20   20   20     O    8   --   6.93190396E+01  8.47970882E+00 -2.21434796E+00  6.44962811E+00
  21   21   21     O    8   --   7.10761451E+01  8.57507209E+00 -2.17385236E+00  6.45985215E+00
  22   22   22     O    8   --   6.97092946E+01  8.35999697E+00 -2.07790995E+00  6.38681673E+00
  23   23   23     O    8   --   7.10128427E+01  8.44499152E+00 -2.20580591E+00  6.44311156E+00
  24   24   24     O    8   --   7.16799775E+01  8.46649523E+00 -2.19302384E+00  6.44873957E+00
  25   25   25     Na   11  --   1.15640086E+02  1.09374839E+01  1.34710774E+00  6.78086904E+00
  26   26   26     Na   11  --   1.11888527E+02  1.07971696E+01  1.33550660E+00  6.75940698E+00
  27   27   27     Na   11  --   1.08908367E+02  1.11217048E+01  1.37816163E+00  6.77788742E+00
  28   28   28     P    15  --   1.05176907E+02  1.45528604E+01  5.60555862E+00  4.67615020E+00
  29   29   29     V    23  --   1.45456309E+02  2.21953942E+01  3.69367986E+00  1.25738159E+01
  30   30   30     V    23  --   1.44751369E+02  2.19291340E+01  3.68383182E+00  1.25820107E+01
  31   31   31     As   33  --   1.28526437E+02  3.10847518E+01  3.93873530E+00  1.43817238E+01
  32   32   32     Nb   41  --   1.78908557E+02  3.91503618E+01  4.28120386E+00  1.23010242E+01
  33   33   33     Nb   41  --   1.76104799E+02  3.90963284E+01  4.27603731E+00  1.22836087E+01
  34   34   34     Cs   55  --   2.58484193E+02  5.26924030E+01  1.54523430E+00  8.61237486E+00
  35   35   35     Cs   55  --   2.52842316E+02  5.31059309E+01  1.62119355E+00  8.61374470E+00
  36   36   36     Cs   55  --   2.54622405E+02  5.29208119E+01  1.72123510E+00  8.64696548E+00
  37   37   37     Cs   55  --   2.72459651E+02  5.45324671E+01  1.43167842E+00  8.57982987E+00
  38   38   38     Cs   55  --   2.47272952E+02  5.29758227E+01  1.62148363E+00  8.61593575E+00
  39   39   39     Cs   55  --   2.64311113E+02  5.30806319E+01  1.58094669E+00  8.59512221E+00
  40   40   40     Cs   55  --   2.69891632E+02  5.29908918E+01  1.42888882E+00  8.53429517E+00
  41   41   41     Cs   55  --   2.57960395E+02  5.34359497E+01  1.54500840E+00  8.53931097E+00
  42   42   42     Cs   55  --   2.59917984E+02  5.33307229E+01  1.64547907E+00  8.64723991E+00
  43   43   43     Cs   55  --   2.60144931E+02  5.29967256E+01  1.69283337E+00  8.64267503E+00
  44   44   44     Cs   55  --   2.67855143E+02  5.28941863E+01  1.49136421E+00  8.59184914E+00
  45   45   45     Cs   55  --   2.73917969E+02  5.26350637E+01  1.40667569E+00  8.56269927E+00
  46   46   46     Cs   55  --   2.68037871E+02  5.31608917E+01  1.52485287E+00  8.57811350E+00
  47   47   47     Cs   55  --   2.55570086E+02  5.29261413E+01  1.51168126E+00  8.55549126E+00
  48   48   48     Cs   55  --   2.61513007E+02  5.29019119E+01  1.52906682E+00  8.54234764E+00
------------------------------------------------------------------------------------------------
  Sum                            6.81513923E+03  1.19954999E+03  1.52873714E-10  3.72000000E+02
```

critic2 took 90.1 s, reading the grids included, with 16 threads (Intel(R) Xeon(R) Processor).

| Element | Valence | Mean N | Hirshfeld charge (e) | Bader charge (e) |
| --- | --- | --- | --- | --- |
| Cs | 9 | 8.591 | +0.409 | +0.848 |
| Na | 7 | 6.773 | +0.227 | +0.869 |
| Nb | 13 | 12.292 | +0.708 | +2.552 |
| V | 13 | 12.578 | +0.422 | +2.158 |
| As | 15 | 14.382 | +0.618 | +2.719 |
| P | 5 | 4.676 | +0.324 | +3.702 |
| O | 6 | 6.418 | -0.418 | -1.299 |

The nominal charges are oxidation states that were assumed with the composition, and not calculated, so they need not be this structure's. Against them the mean Bader charges are Cs +0.85 for +1 (85%), Na +0.87 for +1 (87%), Nb +2.55 for +5 (51%), V +2.16 for +5 (43%), As +2.72 for +5 (54%), P +3.70 for +5 (74%) and O -1.30 for -2 (65%).

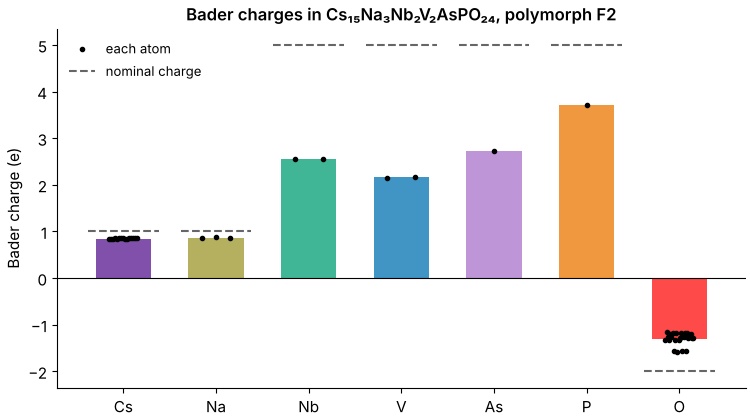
Ordering F2-38 (P1). The Bader charge of each atom (dots) and each element's mean (bars), with the assumed nominal charges (dashed).

Neighbours are pairs with no third atom in the sphere that they span, and within 1.2 times either atom's nearest distance, with each distance scaled by the two covalent radii. A contact with under a fifth of the density of the densest one between the same elements is left out, as is one whose line dips twice. Along each pair's straight line the density of all electrons was interpolated, and its least value found. That lies close to the bond critical point of an unbent bond. It is low where closed shells touch, and higher where electrons are shared. Its place divides the distance into two radii.

| Pair | Distance (Å) | In the cell | Least density (e/Å³) | First radius (Å) | Second radius (Å) |
| --- | --- | --- | --- | --- | --- |
| P–O15 | 1.549 | 1 | 1.476 | 0.62 | 0.93 |
| P–O18 | 1.551 | 1 | 1.470 | 0.62 | 0.93 |
| P–O8 | 1.554 | 1 | 1.463 | 0.62 | 0.93 |
| P–O11 | 1.560 | 1 | 1.443 | 0.62 | 0.94 |
| As–O9 | 1.698 | 1 | 1.351 | 0.82 | 0.88 |
| As–O1 | 1.699 | 1 | 1.346 | 0.82 | 0.88 |
| As–O12 | 1.702 | 1 | 1.338 | 0.82 | 0.89 |
| As–O4 | 1.702 | 1 | 1.338 | 0.82 | 0.89 |
| V1–O14 | 1.711 | 1 | 1.367 | 0.87 | 0.84 |
| V2–O2 | 1.713 | 1 | 1.358 | 0.87 | 0.84 |
| V2–O10 | 1.714 | 1 | 1.357 | 0.87 | 0.84 |
| V1–O19 | 1.715 | 1 | 1.349 | 0.87 | 0.84 |
| V1–O17 | 1.717 | 1 | 1.341 | 0.88 | 0.84 |
| V2–O7 | 1.722 | 1 | 1.322 | 0.88 | 0.84 |
| V1–O22 | 1.727 | 1 | 1.306 | 0.88 | 0.85 |
| V2–O5 | 1.727 | 1 | 1.302 | 0.88 | 0.85 |
| Nb1–O21 | 1.845 | 1 | 1.243 | 0.98 | 0.87 |
| Nb2–O6 | 1.846 | 1 | 1.238 | 0.98 | 0.87 |
| Nb1–O16 | 1.847 | 1 | 1.235 | 0.98 | 0.87 |
| Nb2–O3 | 1.850 | 1 | 1.224 | 0.98 | 0.87 |
| Nb2–O23 | 1.856 | 1 | 1.205 | 0.98 | 0.87 |
| Nb1–O24 | 1.859 | 1 | 1.196 | 0.99 | 0.87 |
| Nb2–O20 | 1.859 | 1 | 1.195 | 0.99 | 0.87 |
| Nb1–O13 | 1.863 | 1 | 1.188 | 0.99 | 0.88 |
| Na1–O12 | 2.228 | 1 | 0.181 | 1.00 | 1.23 |
| Na1–O24 | 2.241 | 1 | 0.177 | 1.01 | 1.23 |
| Na1–O18 | 2.251 | 1 | 0.165 | 1.01 | 1.24 |
| Na3–O8 | 2.339 | 1 | 0.145 | 1.05 | 1.29 |
| Na2–O11 | 2.358 | 1 | 0.125 | 1.06 | 1.30 |
| Na3–O11 | 2.454 | 1 | 0.112 | 1.08 | 1.37 |
| Cs1–O9 | 2.810 | 1 | 0.158 | 1.55 | 1.26 |
| Cs9–O14 | 2.829 | 1 | 0.163 | 1.56 | 1.27 |
| Cs13–O16 | 2.852 | 1 | 0.157 | 1.57 | 1.28 |
| Cs9–O10 | 2.853 | 1 | 0.155 | 1.57 | 1.28 |
| Cs1–O13 | 2.873 | 1 | 0.151 | 1.58 | 1.29 |
| Cs6–O21 | 2.890 | 1 | 0.145 | 1.59 | 1.30 |
| Cs10–O15 | 2.937 | 1 | 0.136 | 1.62 | 1.32 |
| Cs8–O6 | 2.946 | 1 | 0.131 | 1.62 | 1.33 |
| Cs3–O8 | 2.950 | 1 | 0.134 | 1.62 | 1.33 |
| Cs3–O21 | 2.957 | 1 | 0.132 | 1.63 | 1.33 |
| Cs9–O1 | 2.964 | 1 | 0.135 | 1.60 | 1.36 |
| Cs10–O16 | 2.967 | 1 | 0.128 | 1.63 | 1.34 |
| Cs6–O1 | 2.978 | 1 | 0.114 | 1.64 | 1.34 |
| Cs9–O4 | 2.986 | 1 | 0.130 | 1.61 | 1.37 |
| Cs5–O15 | 3.000 | 1 | 0.121 | 1.65 | 1.35 |
| Cs3–O4 | 3.002 | 1 | 0.123 | 1.62 | 1.38 |
| Cs13–O4 | 3.019 | 1 | 0.105 | 1.66 | 1.36 |
| Cs10–O1 | 3.043 | 1 | 0.114 | 1.67 | 1.37 |
| Cs2–O15 | 3.064 | 1 | 0.112 | 1.65 | 1.41 |
| Cs10–O12 | 3.075 | 1 | 0.106 | 1.66 | 1.41 |
| Cs11–O1 | 3.096 | 1 | 0.102 | 1.67 | 1.42 |
| Cs8–O8 | 3.124 | 1 | 0.086 | 1.72 | 1.41 |
| Cs3–O12 | 3.126 | 1 | 0.096 | 1.69 | 1.44 |
| Cs2–O8 | 3.150 | 1 | 0.095 | 1.70 | 1.45 |
| Cs12–O8 | 3.157 | 1 | 0.092 | 1.70 | 1.45 |
| Cs13–O9 | 3.157 | 1 | 0.093 | 1.70 | 1.45 |
| Cs4–O4 | 3.160 | 1 | 0.090 | 1.71 | 1.45 |
| Cs15–O15 | 3.168 | 1 | 0.080 | 1.74 | 1.43 |
| Cs6–O9 | 3.188 | 1 | 0.089 | 1.72 | 1.47 |
| Cs10–O18 | 3.226 | 1 | 0.078 | 1.74 | 1.48 |
| Cs15–O18 | 3.249 | 1 | 0.080 | 1.75 | 1.49 |
| Cs5–O11 | 3.273 | 1 | 0.072 | 1.77 | 1.51 |
| Cs12–O4 | 3.298 | 1 | 0.075 | 1.78 | 1.52 |
| Cs3–O18 | 3.309 | 1 | 0.068 | 1.79 | 1.52 |
| Cs8–O12 | 3.352 | 1 | 0.057 | 1.84 | 1.51 |
| Cs12–O1 | 3.363 | 1 | 0.067 | 1.82 | 1.55 |
| Cs9–Nb1 | 3.463 | 1 | 0.073 | 1.84 | 1.63 |
| Cs8–Nb2 | 3.675 | 1 | 0.052 | 1.95 | 1.73 |
| Cs12–As | 3.591 | 1 | 0.059 | 1.87 | 1.72 |
| Cs15–Cs3 | 3.744 | 1 | 0.055 | 1.87 | 1.87 |
| Cs1–Cs5 | 3.787 | 1 | 0.049 | 1.89 | 1.89 |
| Cs5–Cs8 | 3.793 | 1 | 0.048 | 1.90 | 1.90 |
| Cs14–Cs9 | 3.830 | 1 | 0.047 | 1.92 | 1.92 |
| Cs10–Cs6 | 3.853 | 1 | 0.043 | 1.93 | 1.93 |
| Cs11–Cs14 | 3.858 | 1 | 0.043 | 1.93 | 1.93 |
| Cs2–Cs7 | 3.865 | 1 | 0.042 | 1.93 | 1.93 |
| Cs13–Cs3 | 3.875 | 1 | 0.041 | 1.94 | 1.94 |
| Cs3–Cs6 | 3.884 | 1 | 0.039 | 1.94 | 1.94 |
| Cs11–Cs13 | 3.887 | 1 | 0.039 | 1.94 | 1.94 |
| Cs13–Cs4 | 3.908 | 1 | 0.038 | 1.95 | 1.95 |
| Cs14–Cs4 | 3.918 | 1 | 0.037 | 1.96 | 1.96 |
| Cs10–Cs15 | 3.928 | 1 | 0.038 | 1.96 | 1.96 |
| Cs12–Cs3 | 3.932 | 1 | 0.036 | 1.97 | 1.97 |
| Cs1–Cs6 | 3.935 | 1 | 0.038 | 1.97 | 1.97 |
| Cs14–Cs2 | 3.940 | 1 | 0.036 | 1.97 | 1.97 |
| Cs1–Cs14 | 3.946 | 1 | 0.036 | 1.97 | 1.97 |
| Cs15–Cs5 | 3.951 | 1 | 0.036 | 1.98 | 1.98 |
| Cs2–Cs5 | 3.954 | 1 | 0.037 | 1.98 | 1.98 |
| Cs15–Cs2 | 3.968 | 1 | 0.034 | 1.98 | 1.98 |
| Cs11–Cs6 | 3.980 | 1 | 0.034 | 1.99 | 1.99 |
| Cs10–Cs8 | 3.999 | 1 | 0.032 | 2.00 | 2.00 |
| Cs4–Cs6 | 4.000 | 1 | 0.032 | 2.00 | 2.00 |
| Cs3–Cs8 | 4.001 | 1 | 0.031 | 2.00 | 2.00 |
| Cs10–Cs13 | 4.020 | 1 | 0.031 | 2.01 | 2.01 |
| Cs1–Cs13 | 4.032 | 1 | 0.031 | 2.02 | 2.02 |
| Cs2–Cs8 | 4.032 | 1 | 0.029 | 2.02 | 2.02 |
| Cs14–Cs5 | 4.044 | 1 | 0.030 | 2.02 | 2.02 |
| Cs13–Cs9 | 4.054 | 1 | 0.029 | 2.03 | 2.03 |
| Cs1–Cs4 | 4.072 | 1 | 0.028 | 2.04 | 2.04 |
| Cs6–Cs9 | 4.084 | 1 | 0.028 | 2.04 | 2.04 |
| Cs11–Cs9 | 4.117 | 1 | 0.028 | 2.06 | 2.06 |
| Cs10–Cs12 | 4.153 | 1 | 0.024 | 2.08 | 2.08 |
| Cs11–Cs7 | 4.167 | 1 | 0.024 | 2.08 | 2.08 |
| Cs5–Cs7 | 4.187 | 1 | 0.023 | 2.09 | 2.09 |
| Cs4–Cs7 | 4.205 | 1 | 0.022 | 2.10 | 2.10 |
| Cs1–Cs11 | 4.212 | 1 | 0.023 | 2.11 | 2.11 |
| Cs12–Cs9 | 4.217 | 1 | 0.022 | 2.11 | 2.11 |
| Cs7–Cs9 | 4.254 | 1 | 0.021 | 2.13 | 2.13 |
| Cs4–Cs9 | 4.264 | 1 | 0.022 | 2.13 | 2.13 |
| Cs12–Cs2 | 4.265 | 1 | 0.020 | 2.13 | 2.13 |
| Cs12–Cs8 | 4.266 | 1 | 0.020 | 2.13 | 2.13 |
| Cs12–Cs15 | 4.340 | 1 | 0.017 | 2.17 | 2.17 |
| Cs12–Cs6 | 4.439 | 1 | 0.016 | 2.22 | 2.22 |
| Cs15–Na1 | 3.348 | 1 | 0.029 | 2.01 | 1.34 |
| Cs15–Na3 | 3.356 | 1 | 0.029 | 2.01 | 1.34 |
| Cs14–Na2 | 3.357 | 1 | 0.028 | 2.01 | 1.34 |
| Cs6–Na1 | 3.390 | 1 | 0.029 | 2.03 | 1.36 |
| Cs14–Na3 | 3.422 | 1 | 0.028 | 2.05 | 1.37 |
| Cs15–Na2 | 3.476 | 1 | 0.025 | 2.09 | 1.39 |
| Cs8–Na1 | 3.478 | 1 | 0.023 | 2.09 | 1.39 |
| Cs13–Na1 | 3.488 | 1 | 0.023 | 2.09 | 1.40 |
| Cs7–Na3 | 3.502 | 1 | 0.025 | 2.10 | 1.40 |
| Cs8–Na3 | 3.545 | 1 | 0.023 | 2.13 | 1.42 |
| Cs8–Na2 | 3.592 | 1 | 0.020 | 2.16 | 1.44 |
| Cs7–Na2 | 3.598 | 1 | 0.023 | 2.16 | 1.44 |
| Cs2–Na3 | 3.914 | 1 | 0.025 | 2.31 | 1.60 |

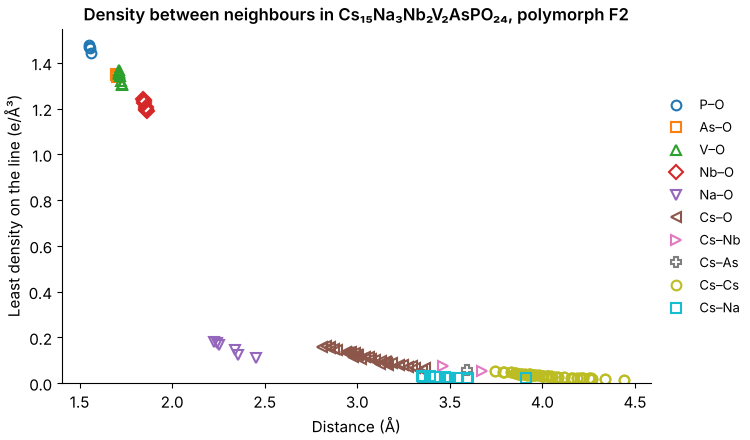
Ordering F2-38 (P1). The least electron density on the straight line between each pair of neighbours, against their distance.

This is the density in e/Å³ along the densest contact of each pair of elements, against the share of the way from the first atom to the second.

| Share | P–O, 1.55 Å | As–O, 1.70 Å | V–O, 1.71 Å | Nb–O, 1.84 Å | Na–O, 2.23 Å | Cs–O, 2.83 Å | Cs–Nb, 3.46 Å | Cs–As, 3.59 Å | Cs–Cs, 3.74 Å | Cs–Na, 3.35 Å |
| --- | --- | --- | --- | --- | --- | --- | --- | --- | --- | --- |
| 0.15 | 41.9 | 72.3 | 20.9 | 58.7 | 12.5 | 22.1 | 9.19 | 7.71 | 6.29 | 10.8 |
| 0.20 | 16.3 | 33.6 | 12.5 | 15 | 5.39 | 6.07 | 2.52 | 2.21 | 1.95 | 2.87 |
| 0.25 | 6.15 | 13.6 | 9.19 | 7.14 | 2.24 | 2.32 | 1.25 | 1.13 | 1.03 | 1.4 |
| 0.30 | 2.69 | 5.6 | 5.93 | 4.85 | 0.946 | 1.32 | 0.703 | 0.608 | 0.546 | 0.804 |
| 0.35 | 1.67 | 2.69 | 3.6 | 3.3 | 0.427 | 0.82 | 0.375 | 0.308 | 0.273 | 0.439 |
| 0.40 | 1.48 | 1.68 | 2.26 | 2.21 | 0.232 | 0.496 | 0.199 | 0.155 | 0.135 | 0.23 |
| 0.45 | 1.55 | 1.38 | 1.6 | 1.57 | 0.181 | 0.299 | 0.113 | 0.0847 | 0.0731 | 0.118 |
| 0.50 | 1.75 | 1.37 | 1.37 | 1.28 | 0.211 | 0.195 | 0.0784 | 0.0608 | 0.0548 | 0.0629 |
| 0.55 | 2.06 | 1.53 | 1.44 | 1.27 | 0.307 | 0.163 | 0.0747 | 0.064 | 0.0697 | 0.0374 |
| 0.60 | 2.48 | 1.85 | 1.76 | 1.49 | 0.487 | 0.196 | 0.0988 | 0.0899 | 0.128 | 0.0293 |
| 0.65 | 3.06 | 2.31 | 2.3 | 1.96 | 0.809 | 0.312 | 0.177 | 0.144 | 0.262 | 0.0376 |
| 0.70 | 3.84 | 3 | 3.13 | 2.7 | 1.38 | 0.568 | 0.41 | 0.249 | 0.532 | 0.0858 |
| 0.75 | 4.81 | 3.94 | 4.28 | 3.8 | 2.32 | 1.11 | 1.11 | 0.442 | 1.02 | 0.266 |
| 0.80 | 5.97 | 5.11 | 5.7 | 5.25 | 3.83 | 2.19 | 2.88 | 0.998 | 1.95 | 0.932 |
| 0.85 | 8.46 | 6.95 | 7.73 | 7.11 | 5.88 | 4.15 | 6.15 | 4.13 | 6.3 | 3.46 |

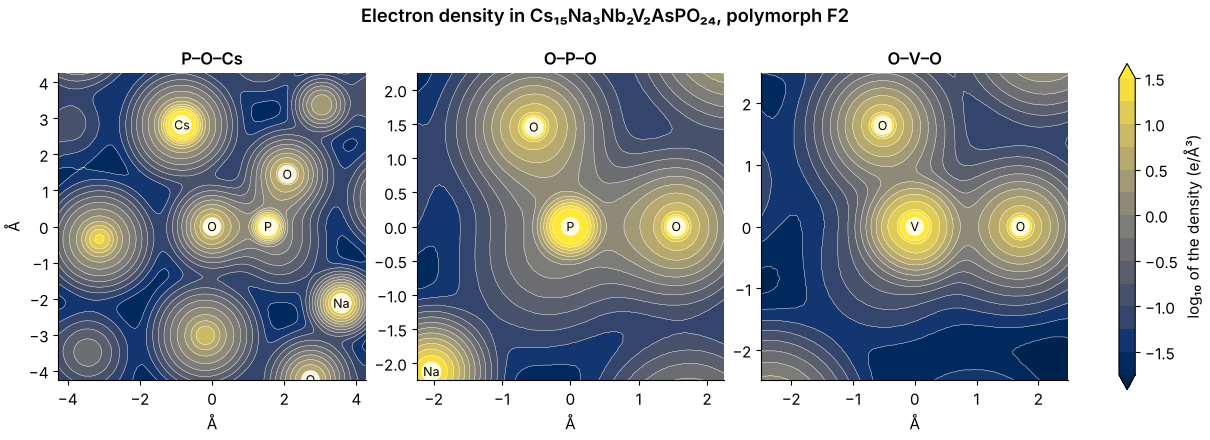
Ordering F2-38 (P1). The density of all electrons in planes through P–O–Cs, O–P–O and O–V–O, with contours a quarter of a decade apart. Atoms within 0.35 Å of a plane are labelled.

The electron localisation function, ELF, is near 1 where electrons pair, 0.5 in a uniform gas, and near 0 between closed shells. It was found from the smooth valence orbitals on a grid of 50×54×90 points, so it is only qualitative near a nucleus, and means nothing inside the cores. These are its values along the same lines.

| Share | P–O | As–O | V–O | Nb–O | Na–O | Cs–O | Cs–Nb | Cs–As | Cs–Cs | Cs–Na |
| --- | --- | --- | --- | --- | --- | --- | --- | --- | --- | --- |
| 0.25 | 0.31 | 0.43 | 0.73 | 0.79 | 0.30 | 0.87 | 0.89 | 0.90 | 0.91 | 0.91 |
| 0.30 | 0.52 | 0.54 | 0.70 | 0.78 | 0.30 | 0.89 | 0.86 | 0.86 | 0.88 | 0.90 |
| 0.35 | 0.70 | 0.63 | 0.59 | 0.71 | 0.15 | 0.86 | 0.76 | 0.74 | 0.79 | 0.85 |
| 0.40 | 0.79 | 0.70 | 0.42 | 0.56 | 0.04 | 0.76 | 0.48 | 0.41 | 0.48 | 0.75 |
| 0.45 | 0.83 | 0.73 | 0.30 | 0.39 | 0.03 | 0.47 | 0.15 | 0.09 | 0.09 | 0.51 |
| 0.50 | 0.84 | 0.74 | 0.30 | 0.31 | 0.13 | 0.15 | 0.04 | 0.03 | 0.03 | 0.17 |
| 0.55 | 0.85 | 0.76 | 0.47 | 0.39 | 0.45 | 0.07 | 0.03 | 0.04 | 0.07 | 0.03 |
| 0.60 | 0.84 | 0.78 | 0.67 | 0.58 | 0.72 | 0.14 | 0.04 | 0.08 | 0.41 | 0.01 |
| 0.65 | 0.82 | 0.78 | 0.78 | 0.75 | 0.82 | 0.44 | 0.07 | 0.16 | 0.77 | 0.01 |
| 0.70 | 0.76 | 0.75 | 0.80 | 0.81 | 0.86 | 0.72 | 0.26 | 0.26 | 0.87 | 0.04 |
| 0.75 | 0.67 | 0.68 | 0.76 | 0.78 | 0.86 | 0.84 | 0.66 | 0.38 | 0.91 | 0.23 |

| Pair | Mean ELF where the density is least |
| --- | --- |
| P–O | 0.79 |
| As–O | 0.74 |
| V–O | 0.32 |
| Nb–O | 0.34 |
| Na–O | 0.02 |
| Cs–O | 0.05 |
| Cs–Nb | 0.03 |
| Cs–As | 0.03 |
| Cs–Cs | 0.01 |
| Cs–Na | 0.01 |

Its maxima above 0.6 that lie over 0.45 Å from every nucleus mark bonding pairs, lone pairs, or the closed outer shell of an anion or a cation. One this close to a heavy atom can lie inside its core. In a void with almost no density the function is unreliable. Those over 0.5 Å beyond the nearest atom's covalent radius aren't listed. This is the highest beside each site.

| Nearest site | ELF | Fractional position | Distance (Å) | Next nearest | Its distance (Å) |
| --- | --- | --- | --- | --- | --- |
| Cs1 | 0.92 | 0.540 0.796 0.522 | 0.91 | O9 | 2.49 |
| Cs9 | 0.92 | 0.100 0.333 0.433 | 0.89 | O1 | 2.45 |
| Cs3 | 0.92 | 0.620 0.315 0.211 | 0.93 | O21 | 2.39 |
| Cs11 | 0.92 | 0.000 0.796 0.556 | 0.87 | O19 | 2.71 |
| Cs4 | 0.92 | 0.400 0.222 0.544 | 0.90 | O10 | 2.72 |
| Cs5 | 0.92 | 0.240 0.722 0.867 | 0.90 | O6 | 2.62 |
| Cs6 | 0.92 | 0.340 0.500 0.289 | 0.90 | O21 | 2.42 |
| Cs10 | 0.92 | 0.060 0.778 0.189 | 0.88 | O16 | 2.62 |
| Cs2 | 0.91 | 0.400 0.278 0.811 | 0.92 | O2 | 2.40 |
| Cs7 | 0.91 | 0.780 0.519 0.722 | 0.88 | O19 | 2.54 |
| Cs13 | 0.91 | 0.820 0.019 0.289 | 0.91 | O4 | 2.55 |
| Cs15 | 0.91 | 0.500 0.037 0.044 | 0.90 | O23 | 2.68 |
| Cs12 | 0.91 | 0.160 0.296 0.211 | 0.89 | O1 | 2.68 |
| Cs14 | 0.91 | 0.180 0.963 0.656 | 0.89 | O17 | 2.60 |
| Cs8 | 0.91 | 0.980 0.481 0.011 | 0.88 | O8 | 2.58 |
| Nb1 | 0.90 | 0.320 0.944 0.333 | 0.58 | O24 | 1.71 |
| Nb2 | 0.89 | 0.580 0.519 0.989 | 0.57 | O20 | 1.70 |
| O1 | 0.87 | 0.040 0.519 0.367 | 0.59 | As | 1.99 |
| O9 | 0.87 | 0.640 0.574 0.411 | 0.58 | As | 1.96 |
| O12 | 0.87 | 0.840 0.630 0.200 | 0.61 | Na1 | 1.83 |
| O4 | 0.87 | 0.840 0.278 0.356 | 0.61 | As | 2.00 |
| O11 | 0.87 | 0.980 0.870 0.889 | 0.63 | P | 1.96 |
| O15 | 0.87 | 0.200 0.907 0.011 | 0.60 | P | 1.95 |
| O8 | 0.87 | 0.960 0.222 0.033 | 0.60 | P | 1.97 |
| O3 | 0.87 | 0.540 0.593 0.144 | 0.61 | Na1 | 1.85 |
| O18 | 0.87 | 0.880 0.852 0.089 | 0.61 | Na1 | 1.89 |
| O24 | 0.87 | 0.540 0.870 0.211 | 0.58 | Na1 | 1.68 |
| O23 | 0.87 | 0.620 0.241 0.956 | 0.62 | Na3 | 2.00 |
| O16 | 0.87 | 0.060 0.963 0.300 | 0.59 | Cs13 | 2.32 |
| O13 | 0.87 | 0.320 0.926 0.489 | 0.57 | Cs1 | 2.39 |
| O20 | 0.87 | 0.680 0.685 0.867 | 0.61 | Na2 | 1.70 |
| O6 | 0.86 | 0.220 0.519 0.989 | 0.62 | Cs8 | 2.33 |
| O21 | 0.86 | 0.380 0.296 0.311 | 0.64 | Cs6 | 2.26 |
| O22 | 0.86 | 0.760 0.111 0.789 | 0.61 | Na3 | 1.74 |
| O14 | 0.86 | 0.840 0.074 0.533 | 0.59 | V1 | 2.30 |
| O7 | 0.86 | 0.020 0.722 0.733 | 0.60 | Na2 | 1.77 |
| O10 | 0.86 | 0.180 0.407 0.544 | 0.58 | V2 | 2.24 |
| O19 | 0.86 | 0.700 0.722 0.667 | 0.60 | V1 | 2.29 |
| O5 | 0.86 | 0.000 0.296 0.789 | 0.61 | Na3 | 1.75 |
| O17 | 0.86 | 0.400 0.056 0.700 | 0.57 | V1 | 2.24 |
| O2 | 0.86 | 0.420 0.481 0.700 | 0.58 | V2 | 2.28 |
| V2 | 0.83 | 0.100 0.500 0.689 | 0.47 | O7 | 1.57 |
| V1 | 0.83 | 0.660 0.963 0.644 | 0.51 | O14 | 1.54 |

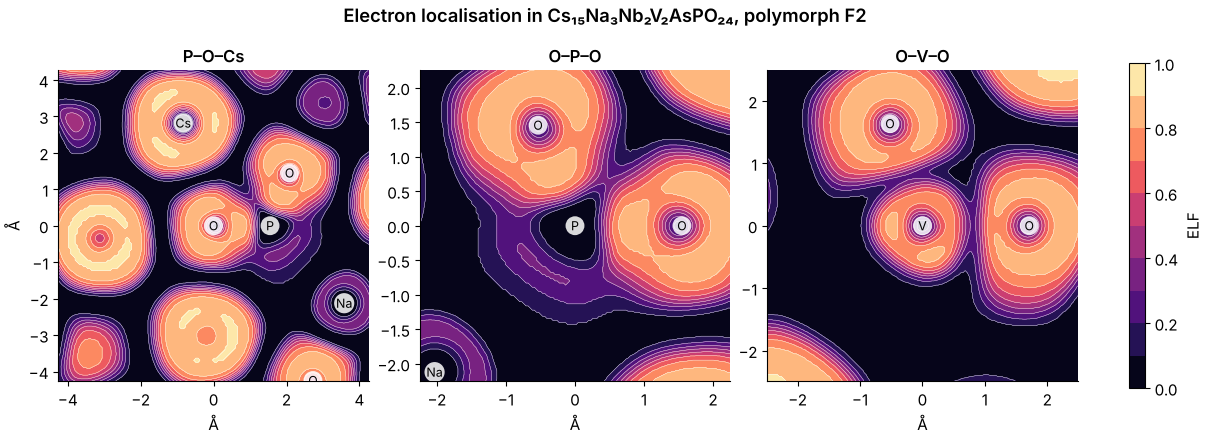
Ordering F2-38 (P1). The electron localisation function of the valence electrons in planes through P–O–Cs, O–P–O and O–V–O. Atoms within 0.35 Å of a plane are labelled, and values inside their cores mean nothing. Any specks or ragged edges where the density is low are numerical noise.

VASP averages an electron's electrostatic energy in the smooth density over a small sphere round each nucleus. Between atoms of one element, a lower energy tends to bind the core electrons more tightly. It isn't a core level, which also feels exchange and correlation, and the true shape of the atom's own shells inside its sphere. So calculated core levels can split by more or less. These are VASP's values in eV, with the atoms in order of atomic number.

```
 average (electrostatic) potential at core
       1-119.8343       2-119.9146       3-119.8532       4-119.8624       5-119.8847
       6-119.7925       7-119.9101       8-119.6137       9-119.9735      10-119.9401
      11-119.7462      12-119.9584      13-119.7222      14-119.9383      15-119.6349
      16-119.7074      17-119.8845      18-119.7247      19-119.9105      20-119.8213
      21-119.7238      22-119.8814      23-119.8358      24-119.7279      25 -49.3144
      26 -49.4364      27 -49.2710      28-135.1076      29-103.6452      30-103.6737
      31 -39.0301      32-111.0525      33-111.1608      34 -74.4806      35 -74.3015
      36 -74.2393      37 -74.8385      38 -74.2994      39 -74.7746      40 -74.9704
      41 -74.9213      42 -74.2698      43 -74.1787      44 -74.7191      45 -74.9910
      46 -74.9397      47 -74.9740      48 -75.1050
```

| Site | Energy at the core (eV) | Below the element's mean (eV) | Madelung potential of the Bader charges (V) | Of the nominal charges (V) |
| --- | --- | --- | --- | --- |
| Cs1 | -74.481 | -0.19 | -7.22 | -9.13 |
| Cs2 | -74.302 | -0.37 | -7.20 | -8.96 |
| Cs3 | -74.239 | -0.43 | -7.39 | -9.54 |
| Cs4 | -74.838 | +0.17 | -6.80 | -8.54 |
| Cs5 | -74.299 | -0.37 | -7.28 | -8.93 |
| Cs6 | -74.775 | +0.11 | -7.29 | -9.73 |
| Cs7 | -74.970 | +0.30 | -6.85 | -8.60 |
| Cs8 | -74.921 | +0.25 | -7.27 | -9.28 |
| Cs9 | -74.270 | -0.40 | -7.19 | -9.31 |
| Cs10 | -74.179 | -0.49 | -7.43 | -9.45 |
| Cs11 | -74.719 | +0.05 | -6.91 | -8.76 |
| Cs12 | -74.991 | +0.32 | -6.52 | -7.88 |
| Cs13 | -74.940 | +0.27 | -7.16 | -9.37 |
| Cs14 | -74.974 | +0.31 | -6.92 | -9.09 |
| Cs15 | -75.105 | +0.44 | -6.69 | -8.84 |
| Na1 | -49.314 | -0.03 | -11.38 | -15.35 |
| Na2 | -49.436 | +0.10 | -11.06 | -14.46 |
| Na3 | -49.271 | -0.07 | -10.89 | -14.83 |
| Nb1 | -111.052 | -0.05 | -27.10 | -48.54 |
| Nb2 | -111.161 | +0.05 | -27.14 | -48.59 |
| V1 | -103.645 | -0.01 | -26.45 | -52.78 |
| V2 | -103.674 | +0.01 | -26.51 | -52.73 |
| As | -39.030 | 0.00 | -31.85 | -53.70 |
| P | -135.108 | 0.00 | -44.84 | -59.61 |
| O1 | -119.834 | +0.01 | +15.17 | +25.14 |
| O2 | -119.915 | +0.09 | +12.59 | +25.38 |
| O3 | -119.853 | +0.03 | +13.91 | +23.53 |
| O4 | -119.862 | +0.04 | +15.11 | +25.04 |
| O5 | -119.885 | +0.06 | +13.01 | +25.19 |
| O6 | -119.793 | -0.03 | +13.75 | +23.96 |
| O7 | -119.910 | +0.09 | +12.73 | +24.96 |
| O8 | -119.614 | -0.21 | +20.85 | +26.57 |
| O9 | -119.974 | +0.15 | +15.35 | +25.42 |
| O10 | -119.940 | +0.12 | +12.85 | +25.43 |
| O11 | -119.746 | -0.08 | +20.88 | +26.28 |
| O12 | -119.958 | +0.13 | +15.24 | +24.88 |
| O13 | -119.722 | -0.10 | +14.03 | +23.84 |
| O14 | -119.938 | +0.11 | +12.72 | +25.37 |
| O15 | -119.635 | -0.19 | +21.00 | +27.25 |
| O16 | -119.707 | -0.12 | +13.72 | +23.70 |
| O17 | -119.885 | +0.06 | +12.79 | +25.43 |
| O18 | -119.725 | -0.10 | +20.85 | +26.53 |
| O19 | -119.910 | +0.09 | +12.66 | +24.93 |
| O20 | -119.821 | 0.00 | +14.08 | +23.80 |
| O21 | -119.724 | -0.10 | +13.71 | +23.69 |
| O22 | -119.881 | +0.06 | +13.02 | +24.87 |
| O23 | -119.836 | +0.01 | +14.07 | +23.73 |
| O24 | -119.728 | -0.10 | +14.16 | +23.76 |

The Madelung potentials are Ewald sums over point charges at the other nuclei. A higher one binds electrons more tightly, but it leaves out the atom's own charge and the shapes of its neighbours, so it need not follow small shifts. Their energy, E = ½ Σ qV, is -11.44 eV per atom with the Bader charges and -30.80 with the nominal ones.

### Means over the orderings

The weights are scaled to add to one: 0.444, 0.303 and 0.253. The spread is the weighted standard deviation.

| Element | Bader charge (e) | Spread between orderings (e) | Volume (Å³) |
| --- | --- | --- | --- |
| Cs | +0.848 | 0.000 | 33.79 |
| Na | +0.870 | 0.001 | 8.44 |
| Nb | +2.552 | 0.000 | 11.73 |
| V | +2.158 | 0.001 | 7.72 |
| As | +2.714 | 0.004 | 8.05 |
| P | +3.700 | 0.001 | 3.16 |
| O | -1.298 | 0.000 | 17.79 |

| Pair | Distance (Å) | Least density (e/Å³) | Orderings that have it |
| --- | --- | --- | --- |
| P–O | 1.553 | 1.465 | F2-1 (P1), F2-16 (P1) and F2-38 (P1) |
| V–O | 1.718 | 1.338 | F2-1 (P1), F2-16 (P1) and F2-38 (P1) |
| As–O | 1.702 | 1.337 | F2-1 (P1), F2-16 (P1) and F2-38 (P1) |
| Nb–O | 1.854 | 1.214 | F2-1 (P1), F2-16 (P1) and F2-38 (P1) |
| Na–O | 2.344 | 0.139 | F2-1 (P1), F2-16 (P1) and F2-38 (P1) |
| Cs–O | 3.064 | 0.110 | F2-1 (P1), F2-16 (P1) and F2-38 (P1) |
| Cs–Nb | 3.568 | 0.064 | F2-1 (P1), F2-16 (P1) and F2-38 (P1) |
| Cs–V | 3.605 | 0.055 | F2-1 (P1) |
| Cs–Cs | 4.028 | 0.033 | F2-1 (P1), F2-16 (P1) and F2-38 (P1) |
| Cs–Na | 3.470 | 0.026 | F2-1 (P1), F2-16 (P1) and F2-38 (P1) |
| Cs–As | 3.596 | 0.059 | F2-16 (P1) and F2-38 (P1) |

## Elastic constants of Cs15Na3Nb2V2AsPO24, polymorph F2

The elastic tensor says how hard the crystal is to deform in each way, and so whether it is mechanically stable, how stiff a polycrystal or a film of it would be, and how fast sound travels in it. It is found here by straining the cell a little, relaxing the atoms and reading the stress.

This polymorph has several orderings, and the values are for one of them: F2-5, 48 atoms in P1, standing for 44% of the weight at 300 K.

### The set-up

The calculations are in VASP, with the projector augmented-wave method, plane waves up to 600 eV and r²SCAN+rVV10. The cell has 48 atoms, and its k-mesh is 2×2×2, centred on Γ. There is no spin polarisation or spin–orbit coupling. Every distorted cell keeps that mesh and the same Fourier grids, of which the finer is 216×240×360, so that the errors of the grids cancel between cells. VASP calculates one fixed geometry at a time, which is called a point, and a quasi-Newton optimiser outside it moves the atoms between points, with a first guess at the curvatures that it corrects as it goes. The first point of a run starts from rough orbitals in PBE.

These settings move the minimum a little, so the cell was relaxed again, from where an earlier relaxation had ended, and then the atoms alone. The points' volumes were 1008.81, 1029.12, 1009.14, 1009.45, 1009.45, 1009.45, 1009.45, 1009.45, 1009.45, 1009.45, 1009.45, 1009.45, 1009.45 and 1009.45 Å³. The second is a deliberate change, which tests the stress against the energy. A soft crystal's stress depends strongly on where its atoms sit, so the limit on forces is 3 meV/Å, or 6 after eight points. VASP's input for the last of these points was:

```
ENCUT = 600
PREC = Normal
LASPH = True
GGA_COMPAT = False
LMAXMIX = 6
LREAL = False
ISIF = 2
ALGO = Normal
EDIFF = 2.4e-06
NELM = 100
NELMIN = 14
NBANDS = 230
ISMEAR = 0
SIGMA = 0.03
NGXF = 216
NGYF = 240
NGZF = 360
NGX = 54
NGY = 54
NGZ = 90
AMIX = 0.4
AMIX_MAG = 0.6
BMIX_MAG = 0.3
AMIN = 0.1
METAGGA = R2SCAN
LUSE_VDW = True
IVDW_NL = 2
BPARAM = 11.95
CPARAM = 0.0093
```

At the first point the electrons settled in these cycles, whose columns are the step, the energy in eV, its change, the change of the band energy, the number of evaluations, and the residuals of the orbitals and of the density:

```
DAV:   1    -0.765493746976E+03   -0.76549E+03   -0.18307E+01  6465   0.367E+01    0.289E+01
DAV:   2    -0.763625804154E+03    0.18679E+01   -0.17017E+01  6735   0.354E+01    0.173E+01
DAV:   3    -0.762191265115E+03    0.14345E+01   -0.12603E+01  7200   0.363E+01    0.110E+01
DAV:   4    -0.761042086542E+03    0.11492E+01   -0.17749E+00  6795   0.102E+01    0.196E+00
DAV:   5    -0.761050571584E+03   -0.84850E-02   -0.24069E-01  7155   0.212E+00    0.188E+00
DAV:   6    -0.761051973126E+03   -0.14015E-02   -0.21749E-02  6705   0.962E-01    0.787E-01
DAV:   7    -0.761051359810E+03    0.61332E-03   -0.88620E-03  6885   0.871E-01    0.424E-01
DAV:   8    -0.761050312459E+03    0.10474E-02   -0.38649E-03  6900   0.514E-01    0.387E-01
DAV:   9    -0.761049695922E+03    0.61654E-03   -0.18175E-03  6930   0.247E-01    0.232E-01
DAV:  10    -0.761049644695E+03    0.51227E-04   -0.21725E-04  6765   0.662E-02    0.150E-01
DAV:  11    -0.761049601894E+03    0.42802E-04   -0.89638E-05  5850   0.713E-02    0.555E-02
DAV:  12    -0.761049597532E+03    0.43614E-05   -0.25189E-05  5715   0.289E-02    0.184E-02
DAV:  13    -0.761049597739E+03   -0.20692E-06   -0.46957E-06  3915   0.124E-02
```

For each point the next listing has VASP's last cycle, its energy in eV and its stress, and then the largest force. The stress is in kbar, in the order xx, yy, zz, xy, yz, zx, and is positive in compression. Below, stresses are multiplied by −0.1, to be in GPa and positive in tension, and are put in the order xx, yy, zz, yz, xz, xy.

```
point 1
DAV:  13    -0.761049597739E+03   -0.20692E-06   -0.46957E-06  3915   0.124E-02
   1 F= -.76104960E+03 E0= -.76104960E+03  d E =-.237459E-51
  in kB      -1.54280    -1.55285    -1.50125     0.00791    -0.02540    -0.00995
  largest force 17.2 meV/Å
point 2
DAV:  14    -0.761007143542E+03   -0.73151E-06   -0.85141E-07  3180   0.759E-03
   1 F= -.76100714E+03 E0= -.76100714E+03  d E =-.226540E-18
  in kB      -8.34775    -8.27683    -8.28564    -0.03050    -0.01344    -0.01904
  largest force 27.9 meV/Å
point 3
DAV:  13    -0.761047904806E+03   -0.83312E-06   -0.14951E-06  3345   0.933E-03
   1 F= -.76104790E+03 E0= -.76104790E+03  d E =-.366749E-34
  in kB      -1.83860    -1.84363    -1.83478    -0.03061    -0.01131    -0.01526
  largest force 32.8 meV/Å
point 4
DAV:   9    -0.761050445988E+03    0.60136E-08   -0.84403E-06  4500   0.154E-02
   1 F= -.76105045E+03 E0= -.76105045E+03  d E =-.705563E-35
  in kB      -1.81831    -1.80854    -1.80152    -0.00205    -0.01422    -0.00596
  largest force 6.0 meV/Å
point 5
DAV:   5    -0.761050445316E+03   -0.75794E-07   -0.51687E-07  2640   0.668E-03
   1 F= -.76105045E+03 E0= -.76105045E+03  d E =-.765618E-35
  in kB      -1.85104    -1.83951    -1.83303    -0.00113    -0.01504    -0.00420
  largest force 5.5 meV/Å
point 6
DAV:   7    -0.761050398570E+03   -0.43388E-06   -0.11814E-05  5040   0.183E-02
   1 F= -.76105040E+03 E0= -.76105040E+03  d E =-.628215E-34
  in kB      -1.88424    -1.86374    -1.84689     0.01223    -0.01320     0.00070
  largest force 7.1 meV/Å
point 7
DAV:   9    -0.761048383834E+03    0.59386E-06   -0.18503E-05  5415   0.221E-02
   1 F= -.76104838E+03 E0= -.76104838E+03  d E =-.181756E-33
  in kB      -1.87847    -1.90441    -1.75588     0.02936    -0.00461     0.04134
  largest force 23.6 meV/Å
point 8
DAV:   9    -0.761050421867E+03    0.59124E-07   -0.78107E-06  4365   0.220E-02
   1 F= -.76105042E+03 E0= -.76105042E+03  d E =-.597467E-34
  in kB      -1.85025    -1.83531    -1.77800     0.00959    -0.02110     0.00277
  largest force 5.7 meV/Å
point 9
DAV:  14    -0.761050457116E+03   -0.14992E-07   -0.16797E-07  2280   0.352E-03
   1 F= -.76105046E+03 E0= -.76105046E+03  d E =-.698840E-34
  in kB      -1.91771    -1.92062    -1.79797    -0.00870    -0.04273     0.01215
  largest force 6.2 meV/Å
point 10
DAV:  14    -0.761050525091E+03   -0.21071E-07   -0.16911E-07  2265   0.328E-03
   1 F= -.76105053E+03 E0= -.76105053E+03  d E =-.579160E-34
  in kB      -1.90241    -1.87895    -1.80145    -0.00517    -0.05612     0.00338
  largest force 4.6 meV/Å
point 11
DAV:  14    -0.761050548684E+03   -0.10365E-07   -0.12505E-07  2280   0.302E-03
   1 F= -.76105055E+03 E0= -.76105055E+03  d E =-.498469E-34
  in kB      -1.87326    -1.83863    -1.79531     0.00291    -0.03899     0.00026
  largest force 4.1 meV/Å
point 12
DAV:  14    -0.761050563066E+03   -0.17433E-07   -0.14538E-07  2280   0.376E-03
   1 F= -.76105056E+03 E0= -.76105056E+03  d E =-.539336E-34
  in kB      -1.85598    -1.83931    -1.79427     0.00332    -0.01757    -0.00075
  largest force 4.1 meV/Å
point 13
DAV:  14    -0.761050569511E+03   -0.13984E-07   -0.11600E-07  2280   0.233E-03
   1 F= -.76105057E+03 E0= -.76105057E+03  d E =-.447003E-34
  in kB      -1.88978    -1.85815    -1.81229    -0.00013    -0.03942    -0.00571
  largest force 1.6 meV/Å
point 14
DAV:  14    -0.761050569552E+03   -0.13570E-08   -0.12829E-08  2280   0.101E-03
   1 F= -.76105057E+03 E0= -.76105057E+03  d E =-.450901E-34
  in kB      -1.89228    -1.85957    -1.81372    -0.00012    -0.03959    -0.00552
  largest force 1.4 meV/Å
```

The last point's cell, and its atoms' positions in Å and forces in eV/Å, follow. The atoms are in the order 24 O, 3 Na, 1 P, 2 V, 1 As, 2 Nb and 15 Cs.

```
  volume of cell :     1009.45
      direct lattice vectors                 reciprocal lattice vectors
     8.433509350 -0.000795574 -0.000509130     0.118572293 -0.003250854 -0.033145328
     0.238513333  8.709184958 -0.000941918     0.000010810  0.114820972 -0.000358327
     3.842912844  0.042527348 13.743256129     0.000004393  0.000007749  0.072761708

 POSITION                                       TOTAL-FORCE (eV/Angst)
 -----------------------------------------------------------------------------------
      6.49801      4.20671      4.29907         0.000298      0.000046     -0.000147
     10.82948      4.53082      9.36451         0.000138      0.000998      0.000377
      3.61505      3.67037      1.46241         0.000806     -0.000702     -0.000623
      8.75060      6.17407      4.38034        -0.000372     -0.000042      0.000223
      4.83555      4.86827     10.71203         0.000582     -0.000116      0.000044
      6.02929      4.05436      0.05115        -0.000347     -0.000049     -0.001087
      4.36703      2.57102      9.30303        -0.000620     -0.000286     -0.000215
      4.79472      7.29189     13.18219         0.000393      0.000091      0.000031
      8.71461      3.85672      6.29984        -0.000144     -0.000050      0.000187
      4.70340      4.93038      7.89388         0.000447      0.000359     -0.001294
      4.58972      1.28807     12.44866        -0.000822      0.000383     -0.000475
      9.22153      3.36834      3.29922         0.000099      0.000651     -0.000093
      3.31057      1.34691      4.76537         0.000509      0.000100      0.000412
      8.12177      8.48910      7.57298         0.000354     -0.000296      0.000087
     10.71042      0.16005     13.56389        -0.000417     -0.000770      0.001110
      5.59731      0.25165      4.49995         0.000467     -0.000686     -0.000667
     10.26568      8.50177      9.62677        -0.000168      0.000110      0.000201
      0.69963      0.57073      1.41679         0.000756      0.000547     -0.000297
      7.59674      1.54057     10.00079        -0.000234      0.000095     -0.000243
      7.42766      3.78226     12.38995        -0.000769      0.000805      0.000333
      3.76285      7.51692      4.72227        -0.000195      0.000227      0.000523
      7.61174      7.25142     10.37993         0.000158      0.000348      0.000225
      4.12065      6.05781      0.03109         0.000046     -0.000206      0.000603
      3.91067      0.17857      2.62213        -0.000635     -0.000358      0.000074
      2.37722      1.92822      2.48658         0.000110     -0.000646     -0.000618
      5.89202      2.61847     11.09730         0.000190     -0.000243      0.000022
      6.39874      6.04396     11.95912        -0.000065      0.000292      0.000247
      4.08736      0.14112      4.16976        -0.000247     -0.000002     -0.000660
      3.98714      0.15450     13.59758         0.000297      0.000258      0.000482
      4.34286      4.35758      0.05952        -0.000070      0.000083      0.000822
      4.07245      4.25454      9.31647        -0.001009     -0.000510      0.000514
      8.43387      8.60744      9.40123        -0.000114      0.000128      0.000167
      8.31780      4.38362      4.56017         0.000582     -0.000257     -0.000507
     10.53779      1.96105      7.43754        -0.000039      0.000268     -0.000218
     10.50657      6.36808     11.83119         0.000263     -0.000091      0.000323
      2.23076      6.67028      2.15946         0.000169      0.000011     -0.000202
     10.50220      6.50513      7.05550        -0.000275      0.000063     -0.000057
     10.30573      2.31358     11.42998         0.000125     -0.000785      0.000072
      3.68328      4.26519      4.50141         0.000184     -0.000319     -0.000005
      7.85978      4.50297      9.23287         0.000015      0.000106      0.000027
      0.66853      3.83198      0.22019         0.000039      0.000112      0.000225
      6.22722      6.69946      6.29346        -0.000090      0.000026     -0.000058
      6.31254      2.06846      2.17545         0.000154     -0.000211     -0.000493
      6.06475      2.17389      6.79481        -0.000106      0.000309      0.000351
      6.35445      6.74502      2.12919         0.000109     -0.000075      0.000249
      8.70126      0.35993      4.55278        -0.000572      0.000053     -0.000109
      4.75301      8.29435      9.94690         0.000204      0.000252      0.000080
      7.57280      0.40323     13.32112        -0.000188     -0.000020      0.000058
 -----------------------------------------------------------------------------------
    total drift:                               -0.000244     -0.000187     -0.002259
```

This is the unstrained structure of polymorph F2. Reduced by its symmetry, with the conventional cell in Å and degrees and one atom of each site, it is:

```
P1; a 8.434, b 8.712, c 14.270, α 89.4, β 74.4, γ 88.4
Cs 0.997 0.223 0.541
Cs 0.833 0.727 0.861
Cs 0.171 0.765 0.157
Cs 0.990 0.745 0.513
Cs 0.836 0.262 0.832
Cs 0.274 0.488 0.328
Cs 0.611 0.514 0.672
Cs 0.060 0.440 0.016
Cs 0.508 0.767 0.458
Cs 0.670 0.237 0.158
Cs 0.487 0.247 0.494
Cs 0.661 0.774 0.155
Cs 0.880 0.040 0.331
Cs 0.207 0.949 0.724
Cs 0.455 0.042 0.969
Na 0.193 0.221 0.181
Na 0.322 0.297 0.808
Na 0.343 0.690 0.870
Nb 0.660 0.985 0.684
Nb 0.821 0.502 0.332
V 0.022 0.013 0.989
V 0.499 0.500 0.004
As 0.160 0.485 0.678
P 0.346 0.015 0.303
O 0.614 0.482 0.313
O 0.959 0.517 0.681
O 0.368 0.421 0.106
O 0.872 0.707 0.319
O 0.202 0.555 0.779
O 0.700 0.466 0.004
O 0.201 0.292 0.677
O 0.108 0.833 0.959
O 0.812 0.441 0.458
O 0.280 0.563 0.574
O 0.127 0.143 0.906
O 0.973 0.386 0.240
O 0.230 0.153 0.347
O 0.684 0.972 0.551
O 0.820 0.014 0.987
O 0.514 0.027 0.327
O 0.871 0.973 0.701
O 0.034 0.065 0.103
O 0.564 0.173 0.728
O 0.458 0.430 0.902
O 0.265 0.861 0.344
O 0.535 0.829 0.755
O 0.468 0.696 0.002
O 0.376 0.020 0.191
Cs has 5 to 9 O at 2.82–3.61 Å; Na has 5 O at 2.29–2.53 Å; Nb has 4 O at 1.85–1.86 Å; V has 4 O at 1.71–1.72 Å; As has 4 O at 1.70–1.71 Å; P has 4 O at 1.55–1.56 Å.
```

Tensors and directions refer to the frame that has x along a and y in the plane of a and b. In it the conventional cell's vectors, in Å, are:

```
a = 8.4335 -0.0008 -0.0005
b = 0.2385 8.7092 -0.0009
c = 3.8429 0.0425 13.7433
```

### The strained cells

Hooke's law in Voigt's notation is σ = C ε, where the indices 1 to 6 stand for xx, yy, zz, yz, xz and xy, and a shear is the engineering strain, twice the tensor's entry. The symmetry of this cell leaves 21 independent constants. Each strain gives six stresses, and 6 strains fix them all. Each is taken with both signs, and half the difference of the two stresses is used, which cancels the stress at rest and the term of second order. In each run the first point has the atoms carried along by the strain, and the later ones relax them at a fixed cell. The last geometry is calculated again, from its own orbitals, since the stress settles later than the energy. The forces' change between such repeats is their noise, and can take them a little over the limit.

Strain 1 is ε₁ = 1%.

```
point 1
DAV:  14    -0.761006220821E+03    0.19277E-06   -0.72333E-07  3120   0.834E-03
   1 F= -.76100622E+03 E0= -.76100622E+03  d E =-.453921E-30
  in kB     -15.50883    -5.72471    -5.94841     0.27420     0.02871    -0.37469
  largest force 552.7 meV/Å
point 2
DAV:  11    -0.761032739057E+03    0.89965E-06   -0.16519E-06  3360   0.118E-02
   1 F= -.76103274E+03 E0= -.76103274E+03  d E =-.287412E-26
  in kB      -7.03842    -4.66312    -4.61738    -0.04392     0.32805     0.08046
  largest force 48.2 meV/Å
point 3
DAV:   9    -0.761031861307E+03    0.19862E-05   -0.21292E-05  6330   0.251E-02
   1 F= -.76103186E+03 E0= -.76103186E+03  d E =-.367231E-25
  in kB      -6.30495    -4.52545    -4.34441    -0.06677     0.24175     0.18744
  largest force 43.7 meV/Å
point 4
DAV:  10    -0.761033761467E+03    0.19784E-05   -0.21342E-06  3495   0.158E-02
   1 F= -.76103376E+03 E0= -.76103376E+03  d E =-.538212E-25
  in kB      -6.73248    -4.50821    -4.42330    -0.04621     0.28982     0.08582
  largest force 10.1 meV/Å
point 5
DAV:  14    -0.761033799994E+03   -0.36991E-07   -0.18792E-07  2280   0.377E-03
   1 F= -.76103380E+03 E0= -.76103380E+03  d E =-.573277E-24
  in kB      -6.89110    -4.57453    -4.51208    -0.04346     0.27653     0.08553
  largest force 4.7 meV/Å
point 6
DAV:  14    -0.761033833467E+03   -0.11503E-07   -0.10743E-07  2280   0.273E-03
   1 F= -.76103383E+03 E0= -.76103383E+03  d E =-.119406E-23
  in kB      -6.93065    -4.60734    -4.51643    -0.04319     0.28768     0.09978
  largest force 2.4 meV/Å
point 7
DAV:  14    -0.761033853808E+03   -0.15672E-07   -0.10821E-07  2280   0.223E-03
   1 F= -.76103385E+03 E0= -.76103385E+03  d E =-.264163E-23
  in kB      -6.90070    -4.59657    -4.50667    -0.04595     0.29218     0.09772
  largest force 2.1 meV/Å
point 8
DAV:  14    -0.761033853822E+03   -0.18845E-08   -0.13703E-08  2280   0.974E-04
   1 F= -.76103385E+03 E0= -.76103385E+03  d E =-.571863E-23
  in kB      -6.90016    -4.59615    -4.50665    -0.04607     0.29250     0.09756
  largest force 2.0 meV/Å
```

The last point's cell, positions and forces are:

```
  volume of cell :     1019.54
      direct lattice vectors                 reciprocal lattice vectors
     8.517844500 -0.000795600 -0.000509100     0.117398309 -0.003250853 -0.033145328
     0.240898400  8.709185000 -0.000941900     0.000010703  0.114820972 -0.000358326
     3.881341900  0.042527300 13.743256100     0.000004350  0.000007749  0.072761708

 POSITION                                       TOTAL-FORCE (eV/Angst)
 -----------------------------------------------------------------------------------
      6.58695      4.19836      4.29713         0.000212      0.000134      0.000145
     10.95825      4.53601      9.37395         0.000862      0.000184     -0.000059
      3.65086      3.66502      1.45989        -0.000257     -0.000433     -0.000470
      8.82614      6.18304      4.37383         0.000091      0.000145     -0.000420
      4.89389      4.87009     10.70163         0.000233     -0.000206     -0.000135
      6.06298      4.05000      0.04173        -0.000469     -0.000885     -0.000400
      4.40583      2.56950      9.30063        -0.000143      0.000039      0.000508
      4.84905      7.29301     13.18171        -0.000606     -0.000081      0.000890
      8.80315      3.87148      6.30404         0.000494      0.000043      0.000212
      4.73886      4.92717      7.88401         0.000264     -0.000052      0.000368
      4.63386      1.28842     12.44692         0.001108     -0.001022      0.000737
      9.32722      3.37708      3.30848        -0.000415     -0.000115     -0.000302
      3.31832      1.31733      4.77376         0.000325     -0.001152     -0.000613
      8.20753      8.48266      7.57007         0.001058     -0.000027     -0.000503
     10.84300      0.15661     13.57238         0.000955      0.000775     -0.000235
      5.63003      0.26977      4.50882         0.000105     -0.000176      0.000052
     10.34584      8.50087      9.63265         0.000127     -0.000049      0.000436
      0.71791      0.57479      1.41601        -0.000331     -0.000268     -0.000223
      7.67492      1.55242      9.98419        -0.000133      0.000454     -0.000142
      7.49021      3.78198     12.38856        -0.000561      0.000837     -0.000107
      3.82717      7.49075      4.70485         0.000201      0.001931     -0.000555
      7.67610      7.26733     10.38076        -0.000762     -0.000226     -0.000230
      4.15428      6.05573      0.03079         0.000988      0.000311      0.000014
      3.95275      0.18366      2.62117        -0.000394     -0.000041      0.000229
      2.39929      1.92488      2.49725         0.000044      0.000139     -0.000205
      5.95121      2.61766     11.08724        -0.000198      0.000069      0.000060
      6.46058      6.04553     11.95688        -0.000662      0.000504      0.000510
      4.12329      0.13359      4.16993        -0.000967     -0.000982      0.000478
      4.03683      0.15430     13.60004        -0.000539      0.000870     -0.000952
      4.37533      4.35476      0.05538         0.000311      0.000116      0.000626
      4.11713      4.25499      9.31354        -0.001120      0.000518     -0.000144
      8.51335      8.61254      9.39854        -0.000032     -0.000303      0.001058
      8.40712      4.38956      4.56103        -0.000636     -0.000877     -0.000304
     10.63954      1.97149      7.43984         0.000119     -0.000104     -0.000050
     10.61211      6.37226     11.84081        -0.000240      0.000006     -0.000323
      2.25625      6.66904      2.16564         0.000684      0.000143     -0.000072
     10.61352      6.50891      7.04718         0.000326      0.000229     -0.000298
     10.41709      2.30349     11.43155         0.000250      0.000373     -0.000418
      3.75025      4.24785      4.49605        -0.000152     -0.000552     -0.000169
      7.96205      4.51269      9.24455        -0.000082      0.000098      0.000101
      0.67598      3.82718      0.22500        -0.000157     -0.000260     -0.000361
      6.29116      6.69941      6.29362        -0.000085     -0.000138     -0.000067
      6.36840      2.06576      2.16838        -0.000045      0.000210     -0.000047
      6.13709      2.18143      6.80905         0.000046     -0.000151      0.000552
      6.39727      6.73960      2.13548        -0.000168      0.000231      0.000110
      8.76738      0.36887      4.55079        -0.000161     -0.000100      0.000306
      4.78800      8.28559      9.95115         0.000523      0.000030      0.000054
      7.64222      0.40636     13.32099        -0.000014     -0.000192      0.000355
 -----------------------------------------------------------------------------------
    total drift:                               -0.000395      0.006081     -0.002354
```

Strain 1 reversed is ε₁ = −1%.

```
point 1
DAV:  12    -0.761004930907E+03    0.17787E-05   -0.16317E-05  5520   0.187E-02
   1 F= -.76100493E+03 E0= -.76100493E+03  d E =-.502724E-14
  in kB      12.92895     2.24182     2.57134    -0.31561    -0.10585     0.44287
  largest force 606.0 meV/Å
point 2
DAV:  10    -0.761030119398E+03    0.15475E-05   -0.15341E-05  5355   0.283E-02
   1 F= -.76103012E+03 E0= -.76103012E+03  d E =-.205050E-14
  in kB       4.14103     0.94853     1.08951    -0.01410    -0.38003     0.06143
  largest force 83.1 meV/Å
point 3
DAV:  11    -0.761017612751E+03    0.17695E-05   -0.15628E-05  4815   0.171E-02
   1 F= -.76101761E+03 E0= -.76101761E+03  d E =-.233247E-11
  in kB       2.20488     0.62937     0.41082     0.06213    -0.26441    -0.26892
  largest force 164.9 meV/Å
point 4
DAV:  11    -0.761032559784E+03    0.48878E-06   -0.36402E-06  3945   0.144E-02
   1 F= -.76103256E+03 E0= -.76103256E+03  d E =-.186747E-12
  in kB       4.03720     1.05649     1.10251     0.01063    -0.28649    -0.05741
  largest force 16.8 meV/Å
point 5
DAV:  14    -0.761031701155E+03   -0.26030E-07   -0.23732E-07  2445   0.387E-03
   1 F= -.76103170E+03 E0= -.76103170E+03  d E =-.413853E-11
  in kB       3.80642     1.05622     1.03921    -0.00867    -0.36928    -0.12171
  largest force 29.0 meV/Å
point 6
DAV:  14    -0.761032943677E+03    0.33491E-07   -0.19272E-07  2355   0.398E-03
   1 F= -.76103294E+03 E0= -.76103294E+03  d E =-.698700E-11
  in kB       3.90394     1.00212     1.02659     0.01682    -0.32578    -0.06025
  largest force 4.2 meV/Å
point 7
DAV:  14    -0.761032837609E+03   -0.20955E-07   -0.17015E-07  2280   0.364E-03
   1 F= -.76103284E+03 E0= -.76103284E+03  d E =-.636504E-56
  in kB       3.83443     0.97374     0.99475     0.01459    -0.32548    -0.07088
  largest force 8.1 meV/Å
point 8
DAV:  14    -0.761032976021E+03   -0.23265E-07   -0.11457E-07  2250   0.283E-03
   1 F= -.76103298E+03 E0= -.76103298E+03  d E =-.256403E-55
  in kB       3.84244     0.99521     1.00418     0.02054    -0.33945    -0.05875
  largest force 1.9 meV/Å
point 9
DAV:  14    -0.761032976062E+03   -0.57844E-09   -0.59743E-09  2280   0.731E-04
   1 F= -.76103298E+03 E0= -.76103298E+03  d E =-.102935E-54
  in kB       3.84325     0.99574     1.00489     0.02045    -0.33932    -0.05882
  largest force 1.9 meV/Å
```

The last point's cell, positions and forces are:

```
  volume of cell :      999.35
      direct lattice vectors                 reciprocal lattice vectors
     8.349174300 -0.000795600 -0.000509100     0.119769992 -0.003250854 -0.033145328
     0.236128200  8.709185000 -0.000941900     0.000010920  0.114820972 -0.000358326
     3.804483700  0.042527300 13.743256100     0.000004437  0.000007749  0.072761708

 POSITION                                       TOTAL-FORCE (eV/Angst)
 -----------------------------------------------------------------------------------
      6.41002      4.21279      4.29974         0.000694     -0.000009     -0.000454
     10.70116      4.52816      9.35813         0.000664     -0.000677     -0.000379
      3.58164      3.67476      1.46685        -0.000546      0.000019     -0.000261
      8.67060      6.16799      4.38629        -0.000046     -0.000594      0.000009
      4.78389      4.86882     10.71354        -0.000198      0.000412      0.000105
      5.99419      4.05797      0.05749        -0.000486      0.000043      0.000199
      4.32520      2.57138      9.30551         0.000055      0.000632     -0.000144
      4.74436      7.29241     13.18065         0.000579      0.000188      0.001142
      8.62587      3.84604      6.29650        -0.000595      0.000043     -0.000344
      4.66140      4.92683      7.89459        -0.000232     -0.000372      0.000518
      4.54238      1.28910     12.44891         0.000456     -0.000527     -0.000185
      9.11892      3.36358      3.29110         0.000377      0.000138      0.000503
      3.29968      1.37157      4.75852         0.000927     -0.001141     -0.001216
      8.03517      8.49504      7.57569         0.000420      0.000200      0.000515
     10.57995      0.16067     13.55980         0.000102     -0.000000     -0.000593
      5.56319      0.23445      4.49216        -0.001808     -0.000016      0.000445
     10.18526      8.50393      9.61997        -0.000782      0.000444      0.000408
      0.68679      0.56853      1.41615        -0.000303      0.000887     -0.000324
      7.51833      1.53042     10.01472        -0.000349     -0.000771     -0.000097
      7.36095      3.78219     12.39326        -0.000096      0.000508      0.000390
      3.70157      7.53975      4.73904         0.000441      0.000983     -0.000257
      7.54859      7.23717     10.37960         0.000102      0.000131     -0.000619
      4.08608      6.05936      0.03235        -0.000091     -0.000057      0.000333
      3.86768      0.17264      2.62415         0.000312      0.000153      0.000338
      2.35518      1.93166      2.48240         0.000272     -0.000683     -0.000419
      5.83240      2.61965     11.10482        -0.000305      0.000487      0.000339
      6.34025      6.04320     11.95939        -0.000089      0.000337      0.000124
      4.05084      0.14663      4.17034         0.000531      0.000231      0.000304
      3.93950      0.15499     13.59539        -0.000395      0.000091     -0.000185
      4.30924      4.35990      0.06404         0.000767     -0.000234     -0.000397
      4.02730      4.25341      9.31600        -0.000478      0.000153     -0.000043
      8.35436      8.60343      9.40332         0.000451     -0.000774      0.000271
      8.22849      4.37972      4.55950        -0.000581      0.000340     -0.000034
     10.43429      1.95208      7.43403         0.000320     -0.000008     -0.000009
     10.40282      6.36439     11.82314        -0.000178      0.000165      0.000178
      2.20467      6.67025      2.15500         0.000417     -0.000255     -0.000216
     10.39060      6.50327      7.06325        -0.000276     -0.000172      0.000141
     10.19595      2.32174     11.42888        -0.000518     -0.000364      0.000546
      3.61891      4.28053      4.51093         0.000043      0.000623      0.000227
      7.76125      4.49440      9.22254         0.000003     -0.000677      0.000013
      0.66556      3.83454      0.21686        -0.000088      0.000222      0.000243
      6.16250      6.69922      6.29500        -0.000093      0.000246     -0.000005
      6.25391      2.07070      2.18068         0.000435     -0.000066      0.000316
      5.99406      2.16694      6.78299        -0.000189     -0.000135     -0.000626
      6.30857      6.74798      2.12446         0.000224      0.000028     -0.000006
      8.63032      0.35253      4.55385         0.000354     -0.000074     -0.000477
      4.71875      8.30318      9.94320         0.000130     -0.000122      0.000177
      7.49946      0.40092     13.32313        -0.000352      0.000024     -0.000495
 -----------------------------------------------------------------------------------
    total drift:                                0.003696     -0.002777      0.004472
```

Strain 2 is ε₂ = 1%.

```
point 1
DAV:  14    -0.761009735779E+03   -0.23642E-06   -0.81343E-07  3270   0.973E-03
   1 F= -.76100974E+03 E0= -.76100974E+03  d E =-.906472E-37
  in kB      -5.74335   -14.62050    -6.69119     0.21940     0.01823     0.60454
  largest force 458.4 meV/Å
point 2
DAV:  12    -0.761034865474E+03    0.10938E-05   -0.37465E-06  3705   0.107E-02
   1 F= -.76103487E+03 E0= -.76103487E+03  d E =-.176572E-24
  in kB      -4.75754    -6.19385    -5.03870     0.00546     0.00161    -0.14749
  largest force 67.2 meV/Å
point 3
DAV:  11    -0.761032785268E+03    0.11971E-05   -0.14796E-05  5175   0.183E-02
   1 F= -.76103279E+03 E0= -.76103279E+03  d E =-.205436E-24
  in kB      -4.37282    -5.25250    -4.58463     0.01894    -0.00728    -0.11452
  largest force 82.4 meV/Å
point 4
DAV:  11    -0.761036481938E+03    0.51985E-06   -0.19272E-06  3495   0.948E-03
   1 F= -.76103648E+03 E0= -.76103648E+03  d E =-.134109E-24
  in kB      -4.54284    -5.95951    -4.79079     0.00588     0.02449    -0.14167
  largest force 19.1 meV/Å
point 5
DAV:  14    -0.761036599225E+03   -0.43790E-07   -0.19930E-07  2325   0.383E-03
   1 F= -.76103660E+03 E0= -.76103660E+03  d E =-.388504E-24
  in kB      -4.56420    -6.19408    -4.89656     0.00427     0.02711    -0.11784
  largest force 3.9 meV/Å
point 6
DAV:  14    -0.761036641362E+03   -0.11034E-07   -0.13048E-07  2280   0.315E-03
   1 F= -.76103664E+03 E0= -.76103664E+03  d E =-.428883E-24
  in kB      -4.59276    -6.20420    -4.88798     0.00429     0.03470    -0.10771
  largest force 2.8 meV/Å
point 7
DAV:  14    -0.761036649150E+03   -0.63628E-08   -0.10588E-07  2250   0.270E-03
   1 F= -.76103665E+03 E0= -.76103665E+03  d E =-.555890E-24
  in kB      -4.59164    -6.16987    -4.88445     0.00763     0.02419    -0.12464
  largest force 2.7 meV/Å
point 8
DAV:  14    -0.761036653004E+03   -0.48676E-08   -0.12796E-07  2280   0.262E-03
   1 F= -.76103665E+03 E0= -.76103665E+03  d E =-.497060E-24
  in kB      -4.56578    -6.17008    -4.88187     0.00802     0.03534    -0.11833
  largest force 1.8 meV/Å
point 9
DAV:  14    -0.761036653041E+03   -0.12587E-08   -0.17975E-08  2280   0.108E-03
   1 F= -.76103665E+03 E0= -.76103665E+03  d E =-.506782E-24
  in kB      -4.56694    -6.17264    -4.88390     0.00815     0.03491    -0.11835
  largest force 1.6 meV/Å
```

The last point's cell, positions and forces are:

```
  volume of cell :     1019.54
      direct lattice vectors                 reciprocal lattice vectors
     8.433509400 -0.000803600 -0.000509100     0.118572292 -0.003218667 -0.033145328
     0.238513300  8.796276900 -0.000941900     0.000010811  0.113684130 -0.000358327
     3.842912800  0.042952600 13.743256100     0.000004393  0.000007672  0.072761708

 POSITION                                       TOTAL-FORCE (eV/Angst)
 -----------------------------------------------------------------------------------
      6.49384      4.25076      4.29704        -0.000164      0.000137      0.000034
     10.82756      4.57071      9.37238         0.000005     -0.000479     -0.000380
      3.61446      3.70764      1.45832        -0.001309      0.000849     -0.000101
      8.75370      6.21144      4.36661         0.000156      0.000506     -0.000182
      4.84239      4.90924     10.70496        -0.000413      0.000417     -0.000027
      6.03027      4.09529      0.04718         0.000200      0.000061      0.001338
      4.36302      2.60819      9.30396         0.000075     -0.000160      0.000099
      4.81172      7.40253     13.16446         0.001036     -0.000581      0.000082
      8.70657      3.90968      6.30631         0.000063     -0.000108     -0.000065
      4.69525      4.96293      7.88510         0.000220     -0.000327     -0.000099
      4.58528      1.31903     12.46104        -0.000330      0.000169     -0.000924
      9.21702      3.38532      3.31513        -0.000090     -0.000080     -0.000129
      3.33396      1.37208      4.76157        -0.000058      0.000210      0.000253
      8.12167      8.57813      7.56839        -0.000120     -0.000256      0.000205
     10.71298      0.16121     13.56559        -0.000423     -0.001106      0.000135
      5.60399      0.24038      4.49716         0.000353     -0.000180     -0.000146
     10.26622      8.59160      9.62576         0.000391      0.000745     -0.000150
      0.70163      0.57208      1.42221         0.000134      0.000906     -0.000145
      7.58634      1.52988     10.00804        -0.000562      0.000210     -0.000046
      7.42848      3.82768     12.38620         0.000801     -0.000366     -0.000529
      3.74810      7.62425      4.73598        -0.000304     -0.000055      0.000094
      7.61615      7.32107     10.36520         0.000154     -0.000303      0.000239
      4.12127      6.10202      0.03099         0.000237      0.000463     -0.000209
      3.90930      0.17984      2.62459         0.000075      0.000018     -0.000169
      2.37976      1.94298      2.49297        -0.000341      0.000025      0.000531
      5.89383      2.65009     11.09899        -0.000238      0.000256      0.000275
      6.39711      6.10519     11.95016        -0.000249     -0.000166     -0.000125
      4.09095      0.14946      4.17255         0.000136      0.000334     -0.000294
      3.99003      0.16887     13.59871        -0.000430      0.000868      0.000241
      4.34387      4.40008      0.05726         0.000196     -0.001052     -0.000093
      4.07060      4.29311      9.31433        -0.000150      0.000692      0.000349
      8.43374      8.68934      9.39778         0.000576     -0.000445     -0.000479
      8.31405      4.42217      4.56100        -0.000364     -0.000712      0.000423
     10.52865      1.98992      7.43267         0.000078     -0.000005     -0.000074
     10.51800      6.43329     11.82919         0.000380     -0.000002     -0.000053
      2.23649      6.74914      2.15356         0.000253      0.000010     -0.000301
     10.49797      6.55910      7.06217        -0.000137      0.000051      0.000028
     10.29744      2.33525     11.43171         0.000048     -0.000160      0.000025
      3.67624      4.30491      4.49593        -0.000079      0.000018      0.000017
      7.85462      4.54309      9.24061        -0.000042      0.000085     -0.000009
      0.67496      3.85998      0.23094         0.000045     -0.000189      0.000135
      6.22206      6.76430      6.29662         0.000078     -0.000073     -0.000109
      6.30674      2.09260      2.17849         0.000002     -0.000333     -0.000058
      6.06467      2.19214      6.78943         0.000052      0.000058      0.000081
      6.35272      6.82030      2.13196        -0.000098     -0.000014     -0.000154
      8.70801      0.33527      4.55035        -0.000029     -0.000107      0.000093
      4.75783      8.41521      9.96145         0.000130      0.000344      0.000125
      7.57335      0.38320     13.31487         0.000055     -0.000172      0.000247
 -----------------------------------------------------------------------------------
    total drift:                               -0.005993     -0.002704     -0.007883
```

Strain 2 reversed is ε₂ = −1%.

```
point 1
DAV:  12    -0.761007789074E+03   -0.31759E-06   -0.22452E-05  6045   0.235E-02
   1 F= -.76100779E+03 E0= -.76100779E+03  d E =-.324494E-54
  in kB       2.18504    11.90132     3.34473    -0.25891    -0.10714    -0.68421
  largest force 500.2 meV/Å
point 2
DAV:  11    -0.761033844044E+03    0.13206E-05   -0.48773E-06  4020   0.180E-02
   1 F= -.76103384E+03 E0= -.76103384E+03  d E =-.646265E-11
  in kB       0.92015     3.18431     1.47180    -0.01980    -0.04416     0.16815
  largest force 81.0 meV/Å
point 3
DAV:  11    -0.761031433973E+03    0.21698E-05   -0.51745E-06  4275   0.196E-02
   1 F= -.76103143E+03 E0= -.76103143E+03  d E =-.875585E-50
  in kB       0.89799     2.35115     1.16556     0.07786    -0.16097     0.12045
  largest force 60.1 meV/Å
point 4
DAV:   9    -0.761035537059E+03    0.64941E-06   -0.19420E-05  5580   0.269E-02
   1 F= -.76103554E+03 E0= -.76103554E+03  d E =-.251822E-50
  in kB       1.04953     2.97005     1.51484     0.01072    -0.09011     0.13415
  largest force 9.9 meV/Å
point 5
DAV:  14    -0.761034792009E+03   -0.53333E-07   -0.31377E-07  2505   0.487E-03
   1 F= -.76103479E+03 E0= -.76103479E+03  d E =-.391431E-48
  in kB       1.06452     2.85838     1.45055     0.07567    -0.15793     0.18818
  largest force 29.0 meV/Å
point 6
DAV:  14    -0.761035692245E+03   -0.44769E-07   -0.28381E-07  2415   0.507E-03
   1 F= -.76103569E+03 E0= -.76103569E+03  d E =-.286946E-49
  in kB       1.01015     2.94918     1.46234     0.02276    -0.09910     0.13249
  largest force 3.1 meV/Å
point 7
DAV:  14    -0.761035721318E+03   -0.78071E-08   -0.94015E-08  2265   0.254E-03
   1 F= -.76103572E+03 E0= -.76103572E+03  d E =-.675984E-49
  in kB       0.99720     2.92956     1.45949     0.01585    -0.10240     0.14145
  largest force 3.0 meV/Å
point 8
DAV:  14    -0.761035726199E+03   -0.65920E-08   -0.94008E-08  2265   0.258E-03
   1 F= -.76103573E+03 E0= -.76103573E+03  d E =-.221125E-48
  in kB       0.99198     2.91482     1.45055     0.02057    -0.10289     0.15794
  largest force 3.1 meV/Å
point 9
DAV:  14    -0.761035739140E+03   -0.38417E-08   -0.97094E-08  2265   0.253E-03
   1 F= -.76103574E+03 E0= -.76103574E+03  d E =-.313529E-48
  in kB       1.01059     2.92887     1.46677     0.01826    -0.09496     0.15199
  largest force 2.1 meV/Å
point 10
DAV:  14    -0.761035739228E+03   -0.22301E-08   -0.15266E-08  2280   0.106E-03
   1 F= -.76103574E+03 E0= -.76103574E+03  d E =-.473641E-48
  in kB       1.01286     2.93108     1.46842     0.01817    -0.09478     0.15198
  largest force 1.5 meV/Å
```

The last point's cell, positions and forces are:

```
  volume of cell :      999.35
      direct lattice vectors                 reciprocal lattice vectors
     8.433509400 -0.000787600 -0.000509100     0.118572292 -0.003283691 -0.033145328
     0.238513300  8.622093200 -0.000941900     0.000010810  0.115980779 -0.000358326
     3.842912800  0.042102000 13.743256100     0.000004393  0.000007827  0.072761708

 POSITION                                       TOTAL-FORCE (eV/Angst)
 -----------------------------------------------------------------------------------
      6.50355      4.16102      4.30017         0.000167     -0.000173     -0.000040
     10.83115      4.49297      9.35718         0.000536      0.000408     -0.000418
      3.61793      3.62824      1.46553        -0.000366      0.000572     -0.000149
      8.74669      6.13699      4.39427         0.000190     -0.000154      0.000156
      4.83026      4.82643     10.71660         0.000239     -0.000271      0.000004
      6.02800      4.01278      0.05203        -0.000083      0.000814      0.001017
      4.36859      2.53328      9.30162        -0.000419      0.000011      0.000591
      4.77828      7.18281     13.19858         0.000419      0.000743      0.000845
      8.72288      3.80471      6.29364         0.000266     -0.000047      0.000148
      4.70990      4.89587      7.90040         0.000241     -0.000561      0.000403
      4.59422      1.25858     12.43664        -0.000388     -0.000647     -0.000182
      9.22852      3.35291      3.28387         0.000020      0.000348      0.000541
      3.28500      1.31830      4.76907         0.000411     -0.000573      0.000353
      8.12191      8.39745      7.57859        -0.000221      0.000192      0.000967
     10.70884      0.15963     13.56324         0.000532     -0.000567     -0.000542
      5.59005      0.26403      4.50365        -0.000733     -0.000239      0.000009
     10.26457      8.41365      9.62916        -0.000043     -0.000496     -0.000527
      0.69907      0.56895      1.41141        -0.000449      0.000613     -0.000233
      7.60591      1.55339      9.99059         0.000872     -0.000487     -0.000120
      7.42460      3.74065     12.39309         0.001225     -0.000607     -0.000700
      3.77997      7.40776      4.70893        -0.000018     -0.000012     -0.000613
      7.60728      7.18512     10.39830        -0.000164      0.000556     -0.000211
      4.11986      6.01332      0.03547        -0.000866     -0.000487     -0.000718
      3.91259      0.17528      2.62010        -0.000133      0.000423     -0.000098
      2.37296      1.90818      2.48252        -0.000020      0.000359      0.000281
      5.89111      2.59139     11.09414         0.000679     -0.000598     -0.000040
      6.39953      5.98060     11.96740         0.000185      0.000427     -0.000039
      4.08386      0.13125      4.16726        -0.000302      0.000047      0.000378
      3.98511      0.14098     13.59639        -0.000349     -0.000718     -0.000840
      4.34167      4.31485      0.06186         0.000553      0.000303      0.000878
      4.07342      4.21556      9.31744         0.000103     -0.000048     -0.000083
      8.43363      8.52670      9.40550        -0.000630      0.000944     -0.000886
      8.32243      4.34520      4.55936        -0.000653      0.000088     -0.000724
     10.54613      1.93294      7.44160        -0.000084      0.000018      0.000218
     10.49604      6.30381     11.83321        -0.000081      0.000182      0.000096
      2.22448      6.59138      2.16667        -0.000189     -0.000159      0.000205
     10.50799      6.45184      7.04716         0.000259     -0.000017     -0.000155
     10.31386      2.29208     11.42810         0.000006      0.000231     -0.000114
      3.69187      4.22007      4.50533        -0.000084     -0.000402      0.000139
      7.86654      4.46829      9.22282         0.000086      0.000662      0.000145
      0.66232      3.80163      0.21181         0.000204     -0.000093     -0.000282
      6.23155      6.63395      6.29036        -0.000321     -0.000050     -0.000321
      6.31716      2.04413      2.17112        -0.000086      0.000045      0.000071
      6.06546      2.15599      6.80244         0.000168     -0.000136      0.000497
      6.35707      6.66968      2.12696        -0.000304     -0.000215     -0.000037
      8.69054      0.38487      4.55699        -0.000486      0.000014      0.000283
      4.74870      8.17826      9.93242        -0.000070     -0.000073     -0.000217
      7.57179      0.42195     13.32684         0.000181     -0.000171      0.000063
 -----------------------------------------------------------------------------------
    total drift:                                0.004549     -0.005344      0.000608
```

Strain 3 is ε₃ = 1%.

```
point 1
DAV:  12    -0.761010494965E+03   -0.28314E-07   -0.33826E-06  3585   0.112E-02
   1 F= -.76101049E+03 E0= -.76101049E+03  d E =-.873580E-41
  in kB      -5.95693    -6.67432   -14.44019    -0.36275     0.06321    -0.21562
  largest force 547.0 meV/Å
point 2
DAV:  10    -0.761034610547E+03    0.17169E-05   -0.13284E-05  5355   0.251E-02
   1 F= -.76103461E+03 E0= -.76103461E+03  d E =-.161697E-29
  in kB      -4.60444    -4.97181    -6.72251    -0.04061     0.03288     0.26359
  largest force 50.6 meV/Å
point 3
DAV:  10    -0.761032858101E+03    0.14924E-05   -0.10903E-05  4755   0.203E-02
   1 F= -.76103286E+03 E0= -.76103286E+03  d E =-.208983E-22
  in kB      -4.38192    -4.67878    -6.05173     0.00790    -0.18100     0.13898
  largest force 56.2 meV/Å
point 4
DAV:  10    -0.761035555247E+03    0.82249E-06   -0.47659E-06  3990   0.101E-02
   1 F= -.76103556E+03 E0= -.76103556E+03  d E =-.238767E-23
  in kB      -4.49534    -4.85718    -6.55696     0.00896    -0.02425     0.21331
  largest force 7.2 meV/Å
point 5
DAV:  14    -0.761035584520E+03   -0.13522E-07   -0.12579E-07  2280   0.297E-03
   1 F= -.76103558E+03 E0= -.76103558E+03  d E =-.194102E-22
  in kB      -4.56167    -4.92856    -6.61266     0.00365    -0.05011     0.21655
  largest force 3.5 meV/Å
point 6
DAV:  14    -0.761035606813E+03   -0.14810E-07   -0.13555E-07  2280   0.297E-03
   1 F= -.76103561E+03 E0= -.76103561E+03  d E =-.484179E-22
  in kB      -4.57673    -4.93542    -6.64741    -0.01162    -0.04981     0.20185
  largest force 4.1 meV/Å
point 7
DAV:  14    -0.761035625993E+03   -0.40127E-08   -0.11546E-07  2280   0.271E-03
   1 F= -.76103563E+03 E0= -.76103563E+03  d E =-.485722E-22
  in kB      -4.55277    -4.91888    -6.62367    -0.00650    -0.03609     0.20649
  largest force 1.5 meV/Å
point 8
DAV:  14    -0.761035626008E+03    0.13362E-07   -0.13591E-08  2280   0.111E-03
   1 F= -.76103563E+03 E0= -.76103563E+03  d E =-.641651E-22
  in kB      -4.55164    -4.91848    -6.62338    -0.00643    -0.03624     0.20626
  largest force 1.0 meV/Å
```

The last point's cell, positions and forces are:

```
  volume of cell :     1019.54
      direct lattice vectors                 reciprocal lattice vectors
     8.433509400 -0.000795600 -0.000514200     0.118572292 -0.003250854 -0.032817156
     0.238513300  8.709185000 -0.000951300     0.000010810  0.114820972 -0.000354778
     3.842912800  0.042527300 13.880688700     0.000004393  0.000007749  0.072041295

 POSITION                                       TOTAL-FORCE (eV/Angst)
 -----------------------------------------------------------------------------------
      6.49731      4.20214      4.34347        -0.000326      0.000515      0.000618
     10.83384      4.53438      9.45845         0.000071      0.000533      0.000015
      3.61286      3.66451      1.46352         0.000341     -0.000221     -0.000085
      8.75087      6.17120      4.41770         0.000459      0.000029      0.000067
      4.83576      4.86731     10.81980         0.000470     -0.000331      0.000206
      6.02533      4.04571      0.04707         0.000076      0.000825      0.000364
      4.37500      2.57711      9.39423        -0.000192     -0.000168     -0.000524
      4.79561      7.29252     13.31761         0.000304      0.000054     -0.000517
      8.71805      3.85435      6.34185         0.000235      0.000144     -0.000007
      4.71756      4.94825      8.00203        -0.000131      0.000087     -0.000242
      4.58834      1.28638     12.57341         0.000122      0.000215      0.000088
      9.21776      3.36524      3.33587        -0.000167     -0.000133     -0.000036
      3.30044      1.34001      4.81356        -0.000112      0.000205      0.000314
      8.11194      8.47093      7.67625        -0.000252      0.000088      0.000037
     10.70985      0.16114     13.69788        -0.000100      0.000011     -0.000039
      5.59363      0.25685      4.54241         0.000100      0.000046      0.000014
     10.26957      8.50503      9.71863         0.000126     -0.000722     -0.000625
      0.70193      0.57754      1.40929        -0.000036      0.000012     -0.000157
      7.60321      1.54420     10.09625         0.000611      0.000232      0.000144
      7.42052      3.78408     12.52582         0.000463     -0.000214      0.000109
      3.76379      7.51096      4.75525         0.000169     -0.000382      0.000165
      7.62420      7.25658     10.50177        -0.000116      0.000269      0.000153
      4.11975      6.05515      0.03737        -0.000914     -0.000250      0.000119
      3.90762      0.18497      2.66221        -0.000138      0.000035     -0.000744
      2.37052      1.92715      2.50354        -0.000321      0.000022     -0.000320
      5.89533      2.61836     11.20682        -0.000420     -0.000650     -0.000544
      6.40190      6.04276     12.08436         0.000117      0.000063      0.000379
      4.08365      0.14122      4.21081        -0.000107      0.000037      0.000411
      3.98709      0.15614     13.72817        -0.000367      0.000238      0.000221
      4.33964      4.35402      0.05965         0.000670     -0.000373      0.000120
      4.07834      4.26068      9.41670         0.000150     -0.000234      0.000157
      8.43629      8.60592      9.50315        -0.000266     -0.000023     -0.000220
      8.31783      4.38069      4.60094        -0.000363     -0.000158     -0.000690
     10.53973      1.96714      7.51778         0.000061      0.000045      0.000220
     10.50275      6.36791     11.95041        -0.000010      0.000024     -0.000051
      2.22580      6.67633      2.17396         0.000142      0.000085      0.000052
     10.50533      6.49767      7.12255         0.000103     -0.000166      0.000022
     10.30681      2.31627     11.54230        -0.000002     -0.000046      0.000272
      3.67791      4.25869      4.52038        -0.000018     -0.000201      0.000105
      7.85562      4.51251      9.32127        -0.000012      0.000112     -0.000120
      0.66971      3.82393      0.22198         0.000096      0.000156     -0.000212
      6.22152      6.69773      6.34403        -0.000037     -0.000031     -0.000052
      6.31496      2.06878      2.19576        -0.000036     -0.000245      0.000056
      6.06622      2.17545      6.86368        -0.000065      0.000083     -0.000040
      6.34786      6.74672      2.15066        -0.000435      0.000248     -0.000004
      8.70468      0.35817      4.60277        -0.000025      0.000036      0.000200
      4.75656      8.29306     10.05991         0.000003      0.000294      0.000499
      7.57400      0.40693     13.46475         0.000077     -0.000195      0.000103
 -----------------------------------------------------------------------------------
    total drift:                                0.005907      0.004634     -0.012178
```

Strain 3 reversed is ε₃ = −1%.

```
point 1
DAV:  11    -0.761007715859E+03   -0.19802E-05   -0.21094E-05  5250   0.267E-02
   1 F= -.76100772E+03 E0= -.76100772E+03  d E =-.920582E-66
  in kB       2.39009     3.22328    11.71680     0.41314    -0.15357     0.25129
  largest force 599.7 meV/Å
point 2
DAV:  10    -0.761032199011E+03    0.23950E-05   -0.14314E-05  5520   0.253E-02
   1 F= -.76103220E+03 E0= -.76103220E+03  d E =-.345746E-16
  in kB       1.05504     1.49507     3.80840     0.04412    -0.13905    -0.27670
  largest force 67.8 meV/Å
point 3
DAV:  11    -0.761027214555E+03   -0.15658E-05   -0.60786E-06  4260   0.112E-02
   1 F= -.76102721E+03 E0= -.76102721E+03  d E =-.341939E-56
  in kB       0.59866     1.12018     2.73217    -0.01271     0.05519    -0.14090
  largest force 100.3 meV/Å
point 4
DAV:  10    -0.761033568522E+03    0.34218E-06   -0.37574E-06  3540   0.148E-02
   1 F= -.76103357E+03 E0= -.76103357E+03  d E =-.559106E-53
  in kB       1.07997     1.46086     3.55112     0.01031    -0.02832    -0.26414
  largest force 9.8 meV/Å
point 5
DAV:  14    -0.761032851698E+03    0.37675E-07   -0.25343E-07  2415   0.460E-03
   1 F= -.76103285E+03 E0= -.76103285E+03  d E =-.891033E-53
  in kB       0.95105     1.42508     3.39315    -0.01110    -0.01022    -0.23328
  largest force 30.5 meV/Å
point 6
DAV:  14    -0.761033755515E+03   -0.61751E-07   -0.11942E-07  2280   0.311E-03
   1 F= -.76103376E+03 E0= -.76103376E+03  d E =-.243841E-51
  in kB       0.98167     1.43170     3.48072     0.00796    -0.03221    -0.25629
  largest force 2.9 meV/Å
point 7
DAV:  14    -0.761033739554E+03   -0.13009E-07   -0.15174E-07  2265   0.331E-03
   1 F= -.76103374E+03 E0= -.76103374E+03  d E =-.558892E-51
  in kB       0.95532     1.41968     3.46961     0.01820    -0.03003    -0.23916
  largest force 5.5 meV/Å
point 8
DAV:  14    -0.761033779570E+03   -0.98407E-08   -0.92584E-08  2250   0.300E-03
   1 F= -.76103378E+03 E0= -.76103378E+03  d E =-.159750E-50
  in kB       0.97500     1.42387     3.46803     0.01584    -0.02916    -0.25774
  largest force 1.7 meV/Å
point 9
DAV:  14    -0.761033779599E+03    0.22555E-09   -0.97477E-09  2280   0.915E-04
   1 F= -.76103378E+03 E0= -.76103378E+03  d E =-.209671E-50
  in kB       0.97743     1.42632     3.47028     0.01582    -0.02901    -0.25765
  largest force 1.2 meV/Å
```

The last point's cell, positions and forces are:

```
  volume of cell :      999.35
      direct lattice vectors                 reciprocal lattice vectors
     8.433509400 -0.000795600 -0.000504000     0.118572292 -0.003250854 -0.033480129
     0.238513300  8.709185000 -0.000932500     0.000010810  0.114820972 -0.000361946
     3.842912800  0.042527300 13.605823500     0.000004393  0.000007749  0.073496675

 POSITION                                       TOTAL-FORCE (eV/Angst)
 -----------------------------------------------------------------------------------
      6.49922      4.20984      4.25443         0.000274      0.000243      0.000145
     10.82510      4.52799      9.27272         0.000585     -0.000282     -0.000618
      3.61745      3.67539      1.46107         0.000425      0.000803      0.000463
      8.74901      6.17695      4.34247        -0.000438     -0.000151      0.000347
      4.83682      4.86864     10.60361        -0.001089      0.000486     -0.000202
      6.03236      4.06236      0.05385        -0.000100     -0.000005     -0.000039
      4.35817      2.56481      9.21171        -0.000093     -0.000188      0.000778
      4.79455      7.29139     13.04558        -0.000181     -0.000246     -0.000247
      8.71217      3.85835      6.25682        -0.000295      0.000100     -0.000130
      4.68782      4.91232      7.78576         0.000399     -0.000817      0.000069
      4.58785      1.28935     12.32043         0.000591     -0.000493      0.000321
      9.22617      3.37156      3.26193         0.000054      0.000407      0.000063
      3.32475      1.35529      4.71949         0.000245     -0.000022      0.000137
      8.13222      8.50375      7.47127        -0.000369     -0.000068      0.000727
     10.71129      0.15746     13.43308        -0.000002      0.000228     -0.001127
      5.60248      0.24374      4.45650         0.000227     -0.000161      0.000015
     10.26129      8.49966      9.53750        -0.000290      0.000490     -0.000434
      0.70196      0.56619      1.42057        -0.000766     -0.000226      0.000270
      7.58970      1.53917      9.90167        -0.000243     -0.000492     -0.000061
      7.43269      3.78126     12.25467         0.000051     -0.000309      0.000444
      3.76105      7.52424      4.69154         0.000077      0.000251      0.000311
      7.59862      7.24879     10.26042         0.000429      0.000010     -0.000387
      4.12151      6.06066      0.02575         0.000250      0.000123     -0.000625
      3.91233      0.17237      2.58365        -0.000373      0.000006      0.000332
      2.38337      1.92991      2.46651         0.000670      0.000097     -0.000020
      5.88982      2.61797     10.98748        -0.000386      0.000185      0.000070
      6.39480      6.04590     11.83159        -0.000193     -0.000196     -0.000103
      4.09185      0.14118      4.12995        -0.000026      0.000124     -0.000070
      3.98761      0.15285     13.46561         0.000428      0.000736      0.000212
      4.34540      4.36130      0.05941        -0.000262     -0.000467     -0.000402
      4.06626      4.24820      9.21666         0.000165      0.000069     -0.000348
      8.43130      8.60967      9.30025         0.000133     -0.000363     -0.000590
      8.31816      4.38613      4.51874        -0.000060     -0.000299      0.000522
     10.53523      1.95540      7.35831         0.000043      0.000123     -0.000007
     10.51055      6.36865     11.71353         0.000579     -0.000301     -0.000389
      2.23547      6.66450      2.14501         0.000213      0.000580     -0.000099
     10.49828      6.51144      6.98934        -0.000262      0.000137      0.000089
     10.30374      2.31019     11.31824         0.000445      0.000056     -0.000496
      3.68905      4.27098      4.48149         0.000140      0.000043      0.000186
      7.86396      4.49618      9.14580        -0.000076     -0.000243      0.000003
      0.66687      3.84046      0.21614         0.000157     -0.000450     -0.000071
      6.23274      6.70004      6.24372        -0.000010     -0.000161      0.000571
      6.30996      2.06787      2.15451        -0.000276      0.000026      0.000037
      6.06469      2.17174      6.72665        -0.000317      0.000208      0.000274
      6.36026      6.74279      2.10977        -0.000202     -0.000073      0.000019
      8.69960      0.36169      4.50246        -0.000089      0.000402     -0.000065
      4.74853      8.29560      9.83179        -0.000063      0.000150     -0.000113
      7.57075      0.39868     13.17823        -0.000120     -0.000071      0.000239
 -----------------------------------------------------------------------------------
    total drift:                               -0.006966     -0.003733     -0.003538
```

Strain 4 is ε₄ = 1.5%.

```
point 1
DAV:  13    -0.761019064386E+03   -0.68098E-06   -0.19858E-06  3360   0.158E-02
   1 F= -.76101906E+03 E0= -.76101906E+03  d E =-.282559E-42
  in kB      -1.72064    -1.67494    -1.54785     0.72075    -6.62376    -0.48720
  largest force 300.6 meV/Å
point 2
DAV:  11    -0.761033528084E+03    0.16080E-05   -0.38980E-06  3780   0.160E-02
   1 F= -.76103353E+03 E0= -.76103353E+03  d E =-.137673E-39
  in kB      -1.40972    -1.94848    -1.72822    -0.17104    -2.90386    -0.01254
  largest force 49.4 meV/Å
point 3
DAV:  11    -0.761032224436E+03   -0.72760E-10   -0.18607E-06  3345   0.140E-02
   1 F= -.76103222E+03 E0= -.76103222E+03  d E =-.739598E-35
  in kB      -1.28779    -1.65466    -1.83680    -0.32978    -2.58001     0.03775
  largest force 83.1 meV/Å
point 4
DAV:  10    -0.761035486812E+03    0.81486E-06   -0.11639E-05  4500   0.125E-02
   1 F= -.76103549E+03 E0= -.76103549E+03  d E =-.280218E-36
  in kB      -1.20760    -1.70636    -1.65842    -0.22629    -2.95009     0.03827
  largest force 10.5 meV/Å
point 5
DAV:  14    -0.761035694733E+03   -0.53395E-07   -0.29606E-07  2355   0.498E-03
   1 F= -.76103569E+03 E0= -.76103569E+03  d E =-.738104E-35
  in kB      -1.30262    -1.73655    -1.79387    -0.22702    -3.05659     0.00866
  largest force 10.9 meV/Å
point 6
DAV:  14    -0.761035782319E+03   -0.28267E-07   -0.14410E-07  2295   0.410E-03
   1 F= -.76103578E+03 E0= -.76103578E+03  d E =-.773235E-35
  in kB      -1.37685    -1.72540    -1.77761    -0.20611    -3.08038     0.00974
  largest force 6.7 meV/Å
point 7
DAV:  14    -0.761035896990E+03   -0.28402E-07   -0.23023E-07  2280   0.422E-03
   1 F= -.76103590E+03 E0= -.76103590E+03  d E =-.123442E-34
  in kB      -1.32568    -1.70063    -1.73848    -0.20500    -3.05703     0.01016
  largest force 6.9 meV/Å
point 8
DAV:  14    -0.761035899107E+03   -0.91204E-08   -0.18259E-07  2280   0.351E-03
   1 F= -.76103590E+03 E0= -.76103590E+03  d E =-.115355E-34
  in kB      -1.31469    -1.71381    -1.74048    -0.20769    -3.04587     0.00863
  largest force 4.1 meV/Å
point 9
DAV:  14    -0.761035918364E+03   -0.13591E-07   -0.14270E-07  2280   0.266E-03
   1 F= -.76103592E+03 E0= -.76103592E+03  d E =-.136209E-34
  in kB      -1.32531    -1.72424    -1.76554    -0.21089    -3.05181     0.01429
  largest force 3.5 meV/Å
point 10
DAV:  14    -0.761035918393E+03   -0.13315E-08   -0.11099E-08  2280   0.100E-03
   1 F= -.76103592E+03 E0= -.76103592E+03  d E =-.151537E-34
  in kB      -1.32738    -1.72580    -1.76705    -0.21096    -3.05140     0.01441
  largest force 3.5 meV/Å
```

The last point's cell, positions and forces are:

```
  volume of cell :     1009.39
      direct lattice vectors                 reciprocal lattice vectors
     8.433509400 -0.000799400 -0.000515100     0.118572292 -0.003002433 -0.033122809
     0.238513300  8.709177900  0.064377000     0.000010810  0.114830119 -0.001219552
     3.842912800  0.145601700 13.743575100     0.000004393 -0.000537994  0.072765743

 POSITION                                       TOTAL-FORCE (eV/Angst)
 -----------------------------------------------------------------------------------
      6.50157      4.22520      4.32074        -0.000118     -0.000417      0.000144
     10.82392      4.62078      9.40524         0.000017     -0.000178     -0.000263
      3.62371      3.67891      1.50106         0.000630     -0.001049     -0.000766
      8.74039      6.20681      4.39433        -0.000812     -0.000011      0.000334
      4.84420      4.95982     10.72465        -0.000351      0.000064     -0.000304
      6.02722      4.04806      0.06868         0.000081     -0.001411     -0.001119
      4.35318      2.65146      9.33732         0.000126      0.000413      0.000129
      4.80217      7.40035     13.24036        -0.000754     -0.000237      0.001305
      8.70658      3.91427      6.33734         0.000019     -0.000491     -0.000610
      4.68257      4.99063      7.90484        -0.000124      0.000184      0.000621
      4.57410      1.39768     12.45691         0.000686     -0.001964     -0.000275
      9.23405      3.39119      3.34167         0.000154      0.000224     -0.000112
      3.28217      1.33283      4.78370         0.002109     -0.002650     -0.001017
      8.13085      8.56620      7.63289        -0.000048     -0.000228     -0.000238
     10.70906      0.25342     13.58004         0.000293      0.001044     -0.000536
      5.59347      0.29423      4.51838        -0.001848     -0.000836     -0.000294
     10.26657      8.59337      9.69638         0.000506      0.001260      0.000258
      0.70729      0.57560      1.41935         0.000021      0.000434      0.000028
      7.57928      1.61389     10.00035        -0.001140      0.000433      0.000060
      7.41496      3.87246     12.42823        -0.001266      0.001232     -0.000188
      3.79354      7.50698      4.76893         0.000258      0.002987     -0.000020
      7.61602      7.32355     10.42855         0.001151     -0.000585      0.000276
      4.12140      6.05433      0.05597         0.000937     -0.000259      0.001297
      3.92006      0.20509      2.62761        -0.000082      0.000415      0.000958
      2.38002      1.94329      2.50927        -0.000255      0.000759     -0.000071
      5.88995      2.71089     11.11782         0.000295     -0.000182     -0.000443
      6.39343      6.13558     11.99644        -0.000281      0.000257     -0.000058
      4.08911      0.15297      4.17586        -0.000370     -0.000386      0.000850
      3.98586      0.25757     13.60423         0.000189      0.000265     -0.000375
      4.34176      4.35448      0.08873        -0.000855      0.000644      0.000053
      4.06461      4.33541      9.34237         0.000075      0.000315     -0.000662
      8.43536      8.68695      9.46241        -0.000501     -0.000845      0.000226
      8.31845      4.41539      4.58840         0.000568      0.000778     -0.000054
     10.54155      2.02906      7.44985         0.000019      0.000109     -0.000172
     10.51469      6.46377     11.88099        -0.000132      0.000460      0.000092
      2.24796      6.67743      2.20839        -0.000198     -0.000273      0.000112
     10.50403      6.56903      7.08990         0.000144      0.000127     -0.000084
     10.29444      2.40083     11.44904        -0.000672     -0.000148      0.000064
      3.69042      4.27607      4.54775         0.000361     -0.000100      0.000128
      7.86041      4.58128      9.26898        -0.000060     -0.000085      0.000097
      0.67181      3.83267      0.24993         0.000205      0.000232      0.000165
      6.25744      6.73784      6.34804         0.000048     -0.000022      0.000210
      6.31776      2.08012      2.19255         0.000562     -0.000162     -0.000060
      6.06698      2.22412      6.82733         0.000216     -0.000101      0.000309
      6.34074      6.75320      2.18757         0.000081      0.000007      0.000264
      8.69467      0.39149      4.55155        -0.000221     -0.000001      0.000053
      4.75646      8.39666     10.01993         0.000284      0.000110      0.000058
      7.56860      0.50274     13.32784         0.000054     -0.000134     -0.000371
 -----------------------------------------------------------------------------------
    total drift:                               -0.005173     -0.002443     -0.005030
```

Strain 4 reversed is ε₄ = −1.5%.

```
point 1
DAV:  13    -0.761019864191E+03    0.62586E-06   -0.38852E-06  3750   0.118E-02
   1 F= -.76101986E+03 E0= -.76101986E+03  d E =-.468942E-46
  in kB      -1.86880    -1.81010    -1.81821    -0.70525     6.50114     0.44493
  largest force 305.4 meV/Å
point 2
DAV:  10    -0.761034347274E+03   -0.61146E-06   -0.16496E-05  4905   0.211E-02
   1 F= -.76103435E+03 E0= -.76103435E+03  d E =-.632424E-40
  in kB      -2.46736    -2.01731    -1.92291     0.15848     2.84014     0.07621
  largest force 56.6 meV/Å
point 3
DAV:  11    -0.761033717853E+03    0.11554E-05   -0.27165E-06  3735   0.106E-02
   1 F= -.76103372E+03 E0= -.76103372E+03  d E =-.961637E-36
  in kB      -1.98061    -1.76187    -1.53841     0.29694     2.71840     0.00306
  largest force 79.9 meV/Å
point 4
DAV:  10    -0.761036057899E+03    0.78088E-06   -0.66596E-06  4440   0.175E-02
   1 F= -.76103606E+03 E0= -.76103606E+03  d E =-.569278E-35
  in kB      -2.22857    -1.84550    -1.72695     0.19107     2.95493     0.00268
  largest force 11.3 meV/Å
point 5
DAV:  14    -0.761036253552E+03   -0.30999E-07   -0.33044E-07  2310   0.510E-03
   1 F= -.76103625E+03 E0= -.76103625E+03  d E =-.874761E-35
  in kB      -2.26691    -1.91988    -1.73059     0.18569     2.97766     0.03878
  largest force 7.8 meV/Å
point 6
DAV:  14    -0.761036304988E+03   -0.34684E-07   -0.14409E-07  2280   0.354E-03
   1 F= -.76103630E+03 E0= -.76103630E+03  d E =-.232878E-34
  in kB      -2.26791    -1.94770    -1.76688     0.18492     2.99751     0.03276
  largest force 6.8 meV/Å
point 7
DAV:  14    -0.761036372506E+03   -0.21533E-07   -0.20254E-07  2265   0.356E-03
   1 F= -.76103637E+03 E0= -.76103637E+03  d E =-.600364E-34
  in kB      -2.23418    -1.90043    -1.73973     0.17723     3.02080     0.02454
  largest force 4.3 meV/Å
point 8
DAV:  14    -0.761036380969E+03   -0.12224E-07   -0.13977E-07  2265   0.353E-03
   1 F= -.76103638E+03 E0= -.76103638E+03  d E =-.410254E-34
  in kB      -2.26906    -1.91753    -1.73347     0.17883     3.00887     0.03633
  largest force 2.9 meV/Å
point 9
DAV:  14    -0.761036384613E+03   -0.80545E-08   -0.14132E-07  2280   0.311E-03
   1 F= -.76103638E+03 E0= -.76103638E+03  d E =-.489369E-34
  in kB      -2.26045    -1.92940    -1.75262     0.18842     3.00440     0.03143
  largest force 2.5 meV/Å
point 10
DAV:  14    -0.761036384653E+03   -0.21355E-08   -0.16818E-08  2265   0.125E-03
   1 F= -.76103638E+03 E0= -.76103638E+03  d E =-.508643E-34
  in kB      -2.25928    -1.92842    -1.75166     0.18852     3.00418     0.03153
  largest force 1.6 meV/Å
```

The last point's cell, positions and forces are:

```
  volume of cell :     1009.39
      direct lattice vectors                 reciprocal lattice vectors
     8.433509400 -0.000791800 -0.000503100     0.118572292 -0.003499641 -0.033171575
     0.238513300  8.709192100 -0.066260800     0.000010811  0.114824743  0.000502859
     3.842912800 -0.060547100 13.742937100     0.000004393  0.000553493  0.072765860

 POSITION                                       TOTAL-FORCE (eV/Angst)
 -----------------------------------------------------------------------------------
      6.49525      4.18470      4.27864         0.000521     -0.000391     -0.000238
     10.83631      4.44422      9.32505         0.000602      0.000694      0.000198
      3.60637      3.65980      1.42259         0.000359     -0.000324      0.000155
      8.75751      6.14218      4.36509         0.000143     -0.000368     -0.000221
      4.82984      4.77700     10.69726         0.000282     -0.000202     -0.000682
      6.03062      4.05996      0.03257         0.000138      0.001100      0.000024
      4.37893      2.49053      9.26947        -0.000521      0.000297      0.000673
      4.78898      7.18603     13.12219        -0.000065      0.000111      0.000030
      8.72455      3.80091      6.26212        -0.000188      0.000298     -0.000373
      4.72385      4.86788      7.88113         0.000289     -0.000736      0.000277
      4.60379      1.18155     12.44217        -0.000102      0.000107     -0.000180
      9.21087      3.34792      3.25633         0.000191      0.000123      0.001540
      3.33443      1.35443      4.74833         0.000335     -0.000381      0.000682
      8.11554      8.41015      7.51335        -0.000195      0.000239      0.000232
     10.71190      0.06596     13.54864         0.000048     -0.000505      0.000627
      5.59883      0.21033      4.48322         0.000620     -0.000246     -0.000655
     10.26505      8.41176      9.56019         0.000228     -0.000388     -0.000172
      0.69181      0.56574      1.41512         0.000312      0.000194     -0.000493
      7.61347      1.46835      9.99840         0.000430     -0.000097      0.000675
      7.43971      3.69332     12.35089         0.000933     -0.001035      0.000136
      3.73561      7.52233      4.67249         0.000283      0.000991     -0.000920
      7.60782      7.18086     10.33228        -0.000178     -0.000067      0.000177
      4.11952      6.06088      0.00719        -0.001136     -0.000287     -0.000082
      3.90095      0.15182      2.61677        -0.000850      0.000075      0.000754
      2.37317      1.91097      2.46482        -0.000098      0.000171     -0.000038
      5.89466      2.52742     11.07653         0.000213      0.000134      0.000391
      6.40486      5.95396     11.92090        -0.000387      0.000140     -0.000568
      4.08455      0.12683      4.16365        -0.000868     -0.000185     -0.000444
      3.98849      0.05262     13.59150        -0.000888     -0.000129      0.000184
      4.34339      4.36026      0.02984         0.000495      0.000468      0.000021
      4.08079      4.17401      9.29012         0.000166     -0.000215      0.000345
      8.43311      8.52853      9.34041        -0.000217      0.000325     -0.000742
      8.31760      4.35211      4.53198        -0.000017      0.000162     -0.000412
     10.53468      1.89232      7.42394         0.000233     -0.000361      0.000329
     10.49939      6.27240     11.78267        -0.000107      0.000138     -0.000211
      2.21281      6.66275      2.11051        -0.000504      0.000057      0.000111
     10.50272      6.44171      7.01880         0.000053      0.000025      0.000076
     10.31789      2.22612     11.41033        -0.000116      0.000326     -0.000083
      3.67731      4.25136      4.45168        -0.000007      0.000265     -0.000073
      7.86216      4.42626      9.19778         0.000007      0.000155     -0.000196
      0.66503      3.83179      0.19119        -0.000041     -0.000112     -0.000395
      6.19679      6.66162      6.24028         0.000148     -0.000265     -0.000071
      6.30575      2.05630      2.15732        -0.000193      0.000059     -0.000152
      6.06333      2.12611      6.76464        -0.000144     -0.000178     -0.000199
      6.36650      6.73611      2.07119        -0.000243     -0.000207     -0.000050
      8.70176      0.32884      4.55374         0.000309     -0.000043      0.000181
      4.74983      8.19244      9.87699        -0.000142      0.000285     -0.000325
      7.57674      0.30423     13.31474        -0.000133     -0.000218      0.000157
 -----------------------------------------------------------------------------------
    total drift:                                0.008008      0.006777      0.000600
```

Strain 5 is ε₅ = 1.5%.

```
point 1
DAV:  12    -0.761024027117E+03    0.92170E-06   -0.28905E-06  3345   0.129E-02
   1 F= -.76102403E+03 E0= -.76102403E+03  d E =-.530087E-44
  in kB      -2.42791    -0.79159    -2.04772     0.09950    -0.50402    -5.64684
  largest force 283.9 meV/Å
point 2
DAV:  10    -0.761035206993E+03   -0.42774E-06   -0.23102E-05  5775   0.216E-02
   1 F= -.76103521E+03 E0= -.76103521E+03  d E =-.600475E-39
  in kB      -2.00192    -2.20199    -1.51363     0.32634    -0.06234    -2.45811
  largest force 47.4 meV/Å
point 3
DAV:  11    -0.761034538629E+03    0.12054E-05   -0.14420E-06  3360   0.136E-02
   1 F= -.76103454E+03 E0= -.76103454E+03  d E =-.575126E-33
  in kB      -1.35328    -2.05345    -1.24803     0.23048     0.02674    -2.23611
  largest force 64.3 meV/Å
point 4
DAV:  10    -0.761037446057E+03    0.12889E-05   -0.65165E-06  4770   0.143E-02
   1 F= -.76103745E+03 E0= -.76103745E+03  d E =-.164475E-36
  in kB      -1.68008    -2.03561    -1.31948     0.28769    -0.02951    -2.59192
  largest force 14.6 meV/Å
point 5
DAV:  14    -0.761037966080E+03   -0.53999E-07   -0.27104E-07  2385   0.480E-03
   1 F= -.76103797E+03 E0= -.76103797E+03  d E =-.104432E-34
  in kB      -1.68527    -2.00942    -1.42160     0.27339    -0.05657    -2.66355
  largest force 9.4 meV/Å
point 6
DAV:  14    -0.761037899947E+03   -0.35088E-07   -0.12612E-07  2355   0.358E-03
   1 F= -.76103790E+03 E0= -.76103790E+03  d E =-.427799E-35
  in kB      -1.77861    -1.96864    -1.44308     0.21803    -0.03664    -2.69094
  largest force 7.4 meV/Å
point 7
DAV:  14    -0.761038134806E+03   -0.28667E-07   -0.28874E-07  2280   0.468E-03
   1 F= -.76103813E+03 E0= -.76103813E+03  d E =-.395581E-35
  in kB      -1.73169    -1.98804    -1.41689     0.24565    -0.03700    -2.69560
  largest force 4.1 meV/Å
point 8
DAV:  14    -0.761038081427E+03   -0.16596E-07   -0.10799E-07  2265   0.309E-03
   1 F= -.76103808E+03 E0= -.76103808E+03  d E =-.316418E-35
  in kB      -1.71716    -2.04002    -1.40106     0.27325    -0.04385    -2.66881
  largest force 5.4 meV/Å
point 9
DAV:  14    -0.761038157768E+03   -0.11143E-07   -0.13350E-07  2280   0.272E-03
   1 F= -.76103816E+03 E0= -.76103816E+03  d E =-.360161E-35
  in kB      -1.71032    -2.00369    -1.40092     0.25582    -0.03464    -2.67062
  largest force 1.6 meV/Å
point 10
DAV:  14    -0.761038157746E+03   -0.43474E-08   -0.95075E-09  2235   0.908E-04
   1 F= -.76103816E+03 E0= -.76103816E+03  d E =-.358314E-35
  in kB      -1.71261    -2.00553    -1.40341     0.25558    -0.03422    -2.67082
  largest force 1.6 meV/Å
```

The last point's cell, positions and forces are:

```
  volume of cell :     1009.39
      direct lattice vectors                 reciprocal lattice vectors
     8.433505600 -0.000795600  0.062742200     0.118827566 -0.003250854 -0.034036534
     0.238506200  8.709185000  0.000846900     0.000013499  0.114820972 -0.000358427
     3.945987200  0.042527300 13.772077900    -0.000541350  0.000007749  0.072765768

 POSITION                                       TOTAL-FORCE (eV/Angst)
 -----------------------------------------------------------------------------------
      6.52844      4.19810      4.38026        -0.000350      0.000298      0.000453
     10.91142      4.53528      9.46491        -0.000217     -0.000406     -0.000390
      3.62343      3.67244      1.49343        -0.000076      0.000075     -0.000189
      8.76623      6.18209      4.46006         0.000107      0.000125     -0.000143
      4.92546      4.87116     10.74404         0.000056      0.000085     -0.000045
      6.02780      4.04804      0.07228         0.000365      0.000294      0.000793
      4.44166      2.56788      9.35089         0.000408     -0.000047      0.000123
      4.88876      7.28057     13.23274        -0.000156     -0.000283      0.000140
      8.76916      3.84510      6.35843         0.000178     -0.000022      0.000581
      4.78211      4.91730      7.92646         0.000328     -0.000586     -0.000115
      4.69362      1.27424     12.47908         0.000374     -0.000144     -0.000262
      9.24499      3.38953      3.34941        -0.001096     -0.000236     -0.000443
      3.30842      1.34015      4.78246        -0.000162     -0.000171      0.000493
      8.17776      8.46984      7.63979         0.000280      0.000111      0.000261
     10.81316      0.16059     13.66343        -0.000229      0.000329      0.000361
      5.60747      0.26798      4.53221         0.000244     -0.000103     -0.000532
     10.34701      8.49023      9.67428        -0.000184     -0.000269      0.000008
      0.70467      0.57250      1.42195         0.000454      0.000343      0.000261
      7.69564      1.55304     10.04458         0.000097     -0.000033     -0.000057
      7.51748      3.77981     12.44968         0.000141     -0.000154     -0.000801
      3.78821      7.51124      4.73900         0.000056     -0.000687     -0.000774
      7.69317      7.26652     10.46105         0.000461      0.000272     -0.000429
      4.12408      6.05546      0.05607        -0.000031      0.000204      0.000082
      3.93098      0.18083      2.64280        -0.000006      0.000307     -0.000075
      2.38759      1.92808      2.49873         0.000431      0.001400      0.000500
      5.98801      2.61703     11.13804        -0.000039      0.000081     -0.000007
      6.48912      6.04167     12.01503        -0.000308      0.000110      0.000372
      4.10117      0.14290      4.19123        -0.000353      0.000292     -0.000244
      4.08986      0.14906     13.63480         0.000121     -0.000343     -0.000591
      4.34219      4.35497      0.08513         0.000238      0.000520      0.000943
      4.15333      4.25287      9.35461        -0.000458      0.000145     -0.000606
      8.51356      8.60753      9.46231        -0.000816     -0.000219      0.000157
      8.34895      4.38694      4.62832         0.000610      0.000133     -0.000537
     10.60183      1.97357      7.52451         0.000092     -0.000105      0.000589
     10.59716      6.37795     11.91027        -0.000163     -0.000177      0.000508
      2.23862      6.66848      2.17992         0.000216      0.000284     -0.000016
     10.56150      6.50003      7.13047        -0.000379     -0.000186     -0.000069
     10.40199      2.29577     11.50551        -0.000228     -0.000615      0.000012
      3.71316      4.25544      4.51782        -0.000058     -0.000106      0.000214
      7.94017      4.51631      9.28966         0.000158      0.000410      0.000003
      0.66941      3.83201      0.21930         0.000026     -0.000577     -0.000204
      6.25651      6.71997      6.33175        -0.000023     -0.000238     -0.000239
      6.32731      2.08204      2.22396         0.000121     -0.000121      0.000115
      6.12041      2.17626      6.85025         0.000233      0.000055     -0.000132
      6.36387      6.74195      2.17423        -0.000111      0.000016      0.000088
      8.72339      0.36898      4.62678        -0.000128      0.000035     -0.000138
      4.83783      8.28963      9.97847        -0.000472      0.000113     -0.000398
      7.67185      0.40143     13.37952         0.000250     -0.000208      0.000379
 -----------------------------------------------------------------------------------
    total drift:                                0.011249      0.003373     -0.001014
```

Strain 5 reversed is ε₅ = −1.5%.

```
point 1
DAV:  12    -0.761023917548E+03    0.20955E-05   -0.30219E-06  3525   0.145E-02
   1 F= -.76102392E+03 E0= -.76102392E+03  d E =-.111528E-40
  in kB      -1.16127    -2.67665    -1.30325    -0.07060     0.43114     5.66409
  largest force 288.1 meV/Å
point 2
DAV:  10    -0.761035493094E+03    0.23502E-05   -0.23345E-05  5730   0.237E-02
   1 F= -.76103549E+03 E0= -.76103549E+03  d E =-.126297E-37
  in kB      -2.00452    -1.63231    -2.29673    -0.33196     0.00612     2.52158
  largest force 54.5 meV/Å
point 3
DAV:  10    -0.761035220196E+03    0.69993E-06   -0.16546E-05  5475   0.161E-02
   1 F= -.76103522E+03 E0= -.76103522E+03  d E =-.640392E-40
  in kB      -2.03323    -1.43051    -1.91254    -0.20237    -0.06828     2.37259
  largest force 55.4 meV/Å
point 4
DAV:  10    -0.761037491632E+03    0.10617E-05   -0.26531E-06  3360   0.118E-02
   1 F= -.76103749E+03 E0= -.76103749E+03  d E =-.316352E-37
  in kB      -1.87064    -1.48308    -2.05143    -0.27950    -0.03127     2.67074
  largest force 9.5 meV/Å
point 5
DAV:  14    -0.761037646793E+03   -0.17990E-07   -0.19650E-07  2280   0.392E-03
   1 F= -.76103765E+03 E0= -.76103765E+03  d E =-.528290E-37
  in kB      -1.98746    -1.57978    -2.12973    -0.25775    -0.02735     2.69739
  largest force 6.9 meV/Å
point 6
DAV:  14    -0.761037709488E+03   -0.16411E-07   -0.19477E-07  2280   0.375E-03
   1 F= -.76103771E+03 E0= -.76103771E+03  d E =-.707181E-37
  in kB      -1.99770    -1.63541    -2.11178    -0.23664    -0.01480     2.72930
  largest force 5.2 meV/Å
point 7
DAV:  14    -0.761037753650E+03   -0.12737E-07   -0.13563E-07  2280   0.287E-03
   1 F= -.76103775E+03 E0= -.76103775E+03  d E =-.109260E-35
  in kB      -1.97559    -1.61772    -2.11286    -0.23934    -0.03243     2.73041
  largest force 2.5 meV/Å
point 8
DAV:  14    -0.761037763964E+03    0.26201E-07   -0.12627E-07  2280   0.271E-03
   1 F= -.76103776E+03 E0= -.76103776E+03  d E =-.377813E-35
  in kB      -1.96488    -1.58035    -2.09169    -0.24524    -0.01811     2.72925
  largest force 2.4 meV/Å
point 9
DAV:  14    -0.761037763940E+03   -0.13970E-08   -0.10123E-08  2280   0.872E-04
   1 F= -.76103776E+03 E0= -.76103776E+03  d E =-.114905E-34
  in kB      -1.96792    -1.58254    -2.09481    -0.24541    -0.01777     2.72925
  largest force 2.4 meV/Å
```

The last point's cell, positions and forces are:

```
  volume of cell :     1009.39
      direct lattice vectors                 reciprocal lattice vectors
     8.433513200 -0.000795600 -0.063760400     0.118330358 -0.003250854 -0.032257850
     0.238520400  8.709185000 -0.002730700     0.000008123  0.114820972 -0.000358265
     3.739838400  0.042527300 13.714434300     0.000550137  0.000007748  0.072765834

 POSITION                                       TOTAL-FORCE (eV/Angst)
 -----------------------------------------------------------------------------------
      6.46684      4.21424      4.21753        -0.000128     -0.000518     -0.001013
     10.74893      4.52784      9.26614        -0.000035      0.000307     -0.000620
      3.60772      3.66259      1.42860        -0.000505      0.000054      0.000823
      8.73313      6.16549      4.30163        -0.000438      0.000014      0.000442
      4.74764      4.86653     10.68092         0.000535      0.000106      0.000229
      6.03147      4.06209      0.02888         0.000640     -0.000720      0.001336
      4.29292      2.57455      9.25817        -0.000072     -0.000170      0.000019
      4.70152      7.30520     13.12972        -0.000490      0.000035      0.001657
      8.65849      3.86773      6.24125         0.000550     -0.000681     -0.000377
      4.62620      4.94221      7.86258        -0.000503     -0.000196     -0.000293
      4.48573      1.30419     12.41908         0.000493     -0.001341     -0.000285
      9.19783      3.34824      3.24938        -0.000293      0.000191     -0.000282
      3.30817      1.35129      4.74633        -0.000301      0.000362      0.000485
      8.06447      8.50133      7.50776         0.000509      0.000530     -0.000700
     10.60799      0.15957     13.46527        -0.000180      0.000045     -0.002444
      5.58414      0.23624      4.46791         0.000397     -0.000504     -0.000109
     10.18649      8.51486      9.57680         0.000791     -0.000785      0.001331
      0.69481      0.56808      1.41199        -0.000799      0.001769     -0.000335
      7.50003      1.53115      9.95000         0.000907      0.000421      0.000239
      7.34015      3.78642     12.32772         0.000060     -0.000584     -0.001033
      3.73645      7.52089      4.70368        -0.000060     -0.000162      0.000117
      7.53408      7.24088     10.30490        -0.000489      0.000103     -0.000060
      4.11518      6.05898      0.00922         0.000746      0.000705     -0.000388
      3.88924      0.17510      2.60019        -0.000461      0.000239     -0.000406
      2.36265      1.92607      2.47570         0.000302      0.001891      0.000621
      5.80185      2.62051     11.05724        -0.000783     -0.000789     -0.000119
      6.30942      6.04800     11.90192        -0.000548      0.000680      0.000296
      4.07123      0.13829      4.14702         0.000483     -0.000116     -0.000383
      3.88472      0.16101     13.56025         0.001026     -0.001009      0.001502
      4.34386      4.35934      0.03333        -0.000098      0.000543     -0.000799
      3.99272      4.25662      9.28026         0.000276     -0.000384      0.001079
      8.35620      8.60803      9.34002        -0.001141      0.000197     -0.001541
      8.28547      4.37978      4.49241        -0.000461      0.000628      0.001107
     10.47454      1.95150      7.35077        -0.000175     -0.000173     -0.000243
     10.41657      6.35987     11.75202         0.000099     -0.000311      0.000192
      2.22075      6.67116      2.13929         0.000064      0.000110     -0.000063
     10.44390      6.50966      6.97923         0.000230      0.000286      0.000558
     10.20974      2.33104     11.35478        -0.000129      0.000270      0.000275
      3.65369      4.27154      4.48258        -0.000107     -0.000213     -0.000169
      7.78038      4.49396      9.17588         0.000005     -0.000083      0.000116
      0.66735      3.83366      0.22004         0.000045     -0.000101     -0.000126
      6.19421      6.67856      6.25409         0.000298     -0.000325     -0.000086
      6.29638      2.05453      2.12582         0.000031     -0.000306     -0.000004
      6.01090      2.17026      6.74374        -0.000139      0.000018     -0.000188
      6.34420      6.74755      2.08377        -0.000029      0.000380      0.000047
      8.67598      0.34920      4.47934        -0.000012     -0.000163     -0.000017
      4.67043      8.30078      9.91640        -0.000147     -0.000119     -0.000317
      7.47291      0.40425     13.26421         0.000036     -0.000131     -0.000071
 -----------------------------------------------------------------------------------
    total drift:                               -0.006806      0.005353     -0.000276
```

Strain 6 is ε₆ = 1.5%.

```
point 1
DAV:  12    -0.761025698284E+03    0.11922E-05   -0.31137E-06  3585   0.122E-02
   1 F= -.76102570E+03 E0= -.76102570E+03  d E =-.772473E-53
  in kB      -1.38569    -1.41005    -2.29898    -5.34118     0.67495     0.06378
  largest force 345.9 meV/Å
point 2
DAV:  10    -0.761037341025E+03    0.51368E-06   -0.67534E-06  4140   0.161E-02
   1 F= -.76103734E+03 E0= -.76103734E+03  d E =-.225775E-35
  in kB      -1.93938    -1.84287    -1.86393    -2.45229    -0.16047     0.35936
  largest force 48.4 meV/Å
point 3
DAV:  10    -0.761037100161E+03    0.14537E-05   -0.45869E-06  4080   0.182E-02
   1 F= -.76103710E+03 E0= -.76103710E+03  d E =-.112491E-31
  in kB      -1.86665    -1.79795    -1.69877    -2.45465    -0.34079     0.15683
  largest force 45.0 meV/Å
point 4
DAV:   9    -0.761038335973E+03    0.10833E-06   -0.13700E-05  4680   0.161E-02
   1 F= -.76103834E+03 E0= -.76103834E+03  d E =-.619085E-31
  in kB      -1.86042    -1.83061    -1.72324    -2.58716    -0.24442     0.30255
  largest force 6.9 meV/Å
point 5
DAV:  14    -0.761038414009E+03   -0.36878E-07   -0.32170E-07  2295   0.458E-03
   1 F= -.76103841E+03 E0= -.76103841E+03  d E =-.102906E-30
  in kB      -1.91695    -1.84450    -1.77210    -2.62516    -0.26256     0.24402
  largest force 10.7 meV/Å
point 6
DAV:  14    -0.761038471071E+03   -0.16837E-07   -0.22797E-07  2265   0.388E-03
   1 F= -.76103847E+03 E0= -.76103847E+03  d E =-.192454E-30
  in kB      -1.91572    -1.83543    -1.77033    -2.62005    -0.22853     0.23145
  largest force 4.1 meV/Å
point 7
DAV:  14    -0.761038485434E+03   -0.33895E-07   -0.17646E-07  2265   0.336E-03
   1 F= -.76103849E+03 E0= -.76103849E+03  d E =-.217423E-30
  in kB      -1.90481    -1.83441    -1.78328    -2.61898    -0.22922     0.26204
  largest force 3.8 meV/Å
point 8
DAV:  14    -0.761038507689E+03   -0.21100E-08   -0.13336E-07  2280   0.295E-03
   1 F= -.76103851E+03 E0= -.76103851E+03  d E =-.157784E-30
  in kB      -1.91202    -1.84219    -1.77975    -2.62012    -0.23910     0.25468
  largest force 2.0 meV/Å
point 9
DAV:  14    -0.761038502403E+03   -0.12464E-07   -0.10259E-07  2280   0.279E-03
   1 F= -.76103850E+03 E0= -.76103850E+03  d E =-.216358E-30
  in kB      -1.92124    -1.84533    -1.78164    -2.61547    -0.24105     0.25035
  largest force 2.3 meV/Å
point 10
DAV:  14    -0.761038502471E+03   -0.10219E-07   -0.11786E-08  2235   0.994E-04
   1 F= -.76103850E+03 E0= -.76103850E+03  d E =-.216070E-30
  in kB      -1.92021    -1.84399    -1.78020    -2.61552    -0.24092     0.25053
  largest force 1.8 meV/Å
```

The last point's cell, positions and forces are:

```
  volume of cell :     1009.39
      direct lattice vectors                 reciprocal lattice vectors
     8.433503400  0.062455700 -0.000509100     0.118603345 -0.004140379 -0.033145328
     0.303832200  8.710973800 -0.000941900    -0.000850395  0.114827350 -0.000358326
     3.843231800  0.071349100 13.743256100     0.000004335  0.000007716  0.072761708

 POSITION                                       TOTAL-FORCE (eV/Angst)
 -----------------------------------------------------------------------------------
      6.52720      4.28598      4.29307         0.000094     -0.000327     -0.000385
     10.85747      4.62203      9.37008         0.000343      0.001506     -0.000933
      3.64698      3.70312      1.46337         0.000493     -0.000939     -0.000279
      8.80145      6.23375      4.38421        -0.000360      0.000297      0.000228
      4.87583      4.90805     10.69690        -0.000156     -0.000074      0.000189
      6.06189      4.07800      0.04621        -0.000269     -0.000000     -0.000690
      4.39041      2.59990      9.30436        -0.001330      0.000146      0.000551
      4.85337      7.32548     13.18471         0.000333      0.000462      0.000468
      8.73729      3.90772      6.29640        -0.000231      0.000072      0.000038
      4.72465      4.95192      7.88235         0.001364     -0.000927      0.000205
      4.59671      1.32001     12.44410        -0.000838      0.000132     -0.000900
      9.23815      3.43145      3.29047         0.000297      0.000644      0.000533
      3.31842      1.39238      4.75194        -0.000203      0.000061     -0.000358
      8.17787      8.54351      7.57737        -0.000245      0.000181     -0.000013
     10.71267      0.25986     13.56340         0.000402     -0.000540      0.000925
      5.59712      0.27922      4.50375        -0.000378      0.000129      0.000191
     10.33197      8.56142      9.62151        -0.000095     -0.000196      0.000012
      0.70569      0.58190      1.41197         0.000499      0.000858     -0.000550
      7.61148      1.60697      9.99592         0.000412     -0.000475      0.000307
      7.45429      3.83971     12.39261        -0.000483      0.000744     -0.000673
      3.81290      7.56419      4.73619        -0.000075      0.000531      0.000448
      7.67462      7.31864     10.38985         0.000016     -0.000359     -0.000011
      4.16622      6.08755      0.02880         0.000094     -0.000274      0.000859
      3.91547      0.19729      2.62231         0.000229     -0.000500     -0.000223
      2.39453      1.94863      2.48519        -0.000678     -0.000048      0.000554
      5.91007      2.66530     11.10219         0.000635     -0.001124     -0.000705
      6.44612      6.09116     11.95636         0.000153      0.000073     -0.000201
      4.08741      0.17487      4.17095         0.000606     -0.000161      0.000318
      3.98938      0.19019     13.59541        -0.000222     -0.001204      0.000335
      4.37693      4.38655      0.05886         0.000754      0.000863      0.000180
      4.10001      4.28376      9.31196        -0.000151     -0.000553      0.000225
      8.49956      8.66908      9.40320        -0.000620      0.000660      0.000194
      8.34819      4.44731      4.55826        -0.000066     -0.000243     -0.000385
     10.56438      2.02723      7.44039        -0.000080     -0.000136     -0.000164
     10.56294      6.44729     11.84223        -0.000037      0.000083     -0.000074
      2.28687      6.69003      2.16027        -0.000155      0.000179      0.000033
     10.54124      6.57336      7.05538        -0.000225      0.000073      0.000300
     10.31370      2.38914     11.41775         0.000050      0.000015     -0.000190
      3.71404      4.29553      4.50331         0.000058      0.000302     -0.000095
      7.88858      4.56488      9.23161         0.000159     -0.000069      0.000165
      0.69490      3.83492      0.22508         0.000028     -0.000190     -0.000002
      6.26926      6.74745      6.31100         0.000202      0.000116      0.000015
      6.32752      2.11355      2.18894         0.000052     -0.000147     -0.000172
      6.08883      2.22469      6.79330         0.000014      0.000274      0.000065
      6.41130      6.78854      2.12600        -0.000051      0.000091      0.000114
      8.71485      0.41970      4.55798        -0.000184      0.000011     -0.000230
      4.81472      8.32959      9.94827        -0.000156      0.000055     -0.000067
      7.58015      0.46010     13.32210         0.000001     -0.000074     -0.000150
 -----------------------------------------------------------------------------------
    total drift:                               -0.002327     -0.000725      0.002574
```

Strain 6 reversed is ε₆ = −1.5%.

```
point 1
DAV:  13    -0.761025654355E+03    0.10468E-05   -0.35822E-06  3705   0.112E-02
   1 F= -.76102565E+03 E0= -.76102565E+03  d E =-.264945E-47
  in kB      -2.23434    -2.08935    -1.10604     5.31283    -0.75234    -0.10512
  largest force 326.9 meV/Å
point 2
DAV:  10    -0.761037628497E+03   -0.12626E-06   -0.37600E-06  3600   0.129E-02
   1 F= -.76103763E+03 E0= -.76103763E+03  d E =-.193000E-43
  in kB      -1.85838    -1.82982    -1.68719     2.49615     0.13559    -0.32070
  largest force 42.3 meV/Å
point 3
DAV:  10    -0.761037168967E+03    0.36097E-06   -0.37272E-06  3675   0.102E-02
   1 F= -.76103717E+03 E0= -.76103717E+03  d E =-.524428E-42
  in kB      -1.73665    -1.74328    -1.76004     2.41405     0.15079    -0.21655
  largest force 41.1 meV/Å
point 4
DAV:   9    -0.761038459690E+03    0.22661E-05   -0.92583E-06  4680   0.153E-02
   1 F= -.76103846E+03 E0= -.76103846E+03  d E =-.126229E-40
  in kB      -1.74616    -1.74278    -1.69737     2.59200     0.19586    -0.26637
  largest force 7.3 meV/Å
point 5
DAV:  14    -0.761038334519E+03   -0.44100E-07   -0.26831E-07  2355   0.499E-03
   1 F= -.76103833E+03 E0= -.76103833E+03  d E =-.984765E-41
  in kB      -1.79636    -1.86021    -1.76433     2.61274     0.15453    -0.23511
  largest force 13.1 meV/Å
point 6
DAV:  14    -0.761038509086E+03   -0.37602E-07   -0.15803E-07  2295   0.362E-03
   1 F= -.76103851E+03 E0= -.76103851E+03  d E =-.128942E-40
  in kB      -1.81605    -1.82488    -1.72344     2.59971     0.13354    -0.22003
  largest force 3.6 meV/Å
point 7
DAV:  14    -0.761038516330E+03   -0.12988E-07   -0.14382E-07  2280   0.303E-03
   1 F= -.76103852E+03 E0= -.76103852E+03  d E =-.112714E-39
  in kB      -1.81553    -1.80338    -1.71941     2.58857     0.14701    -0.24297
  largest force 4.9 meV/Å
point 8
DAV:  14    -0.761038568709E+03   -0.14224E-07   -0.13320E-07  2250   0.291E-03
   1 F= -.76103857E+03 E0= -.76103857E+03  d E =-.533099E-40
  in kB      -1.80748    -1.82502    -1.71960     2.59412     0.15426    -0.24233
  largest force 1.7 meV/Å
point 9
DAV:  14    -0.761038547738E+03   -0.12817E-07   -0.10655E-07  2265   0.253E-03
   1 F= -.76103855E+03 E0= -.76103855E+03  d E =-.692154E-40
  in kB      -1.81419    -1.82942    -1.72985     2.59243     0.14536    -0.22538
  largest force 3.0 meV/Å
point 10
DAV:  14    -0.761038547763E+03   -0.60754E-09   -0.82643E-09  2280   0.829E-04
   1 F= -.76103855E+03 E0= -.76103855E+03  d E =-.121737E-39
  in kB      -1.81537    -1.83045    -1.73085     2.59236     0.14537    -0.22526
  largest force 2.6 meV/Å
```

The last point's cell, positions and forces are:

```
  volume of cell :     1009.39
      direct lattice vectors                 reciprocal lattice vectors
     8.433515400 -0.064046900 -0.000509100     0.118554579 -0.002361694 -0.033145327
     0.173194400  8.707396200 -0.000941900     0.000872016  0.114827511 -0.000358327
     3.842593800  0.013705500 13.743256100     0.000004451  0.000007782  0.072761708

 POSITION                                       TOTAL-FORCE (eV/Angst)
 -----------------------------------------------------------------------------------
      6.46740      4.12772      4.30696         0.000057     -0.001122     -0.001007
     10.80327      4.44089      9.36048        -0.000094     -0.000280      0.000776
      3.58423      3.63608      1.46223        -0.001211     -0.001324     -0.001502
      8.69849      6.11406      4.37748        -0.000563     -0.000500      0.000102
      4.79811      4.82891     10.72699         0.000106     -0.000336     -0.000684
      5.99764      4.03069      0.05681         0.000473     -0.000020      0.000533
      4.34431      2.54202      9.30321         0.000128     -0.000266     -0.000551
      4.73730      7.26037     13.17745        -0.000813     -0.000633      0.001062
      8.69196      3.80382      6.30243        -0.000392     -0.000160      0.000084
      4.68340      4.90740      7.90547        -0.001173      0.000409      0.000453
      4.58362      1.25906     12.45557        -0.000523     -0.002055     -0.000729
      9.20128      3.30619      3.30568         0.000843     -0.000147      0.000027
      3.30194      1.29897      4.78227         0.000876     -0.001851     -0.000355
      8.06403      8.43006      7.56927         0.000753     -0.000085     -0.000130
     10.70769      0.05980     13.56166         0.000428      0.000512      0.001464
      5.59617      0.22256      4.49341        -0.000612      0.000539      0.000134
     10.20077      8.44153      9.62966         0.000442      0.001257      0.000632
      0.68968      0.55747      1.42323         0.001538      0.001063     -0.001758
      7.58529      1.47718     10.00081        -0.001198      0.000019      0.000009
      7.40273      3.72415     12.38819         0.000605      0.001720     -0.001032
      3.71212      7.46791      4.70628        -0.000449      0.001516      0.000116
      7.55107      7.18787     10.37447         0.000704      0.000017     -0.000794
      4.07523      6.02728      0.03506         0.000300      0.000360      0.001433
      3.90112      0.16163      2.62221         0.000118     -0.000279      0.000726
      2.35444      1.90754      2.48699        -0.001050     -0.000007      0.000615
      5.87809      2.57205     11.09116        -0.000450      0.000628      0.000206
      6.35582      5.99863     11.96338        -0.000005      0.000129      0.000060
      4.08545      0.10651      4.16816        -0.000320     -0.000121      0.000011
      3.98439      0.11961     13.59942        -0.000066      0.001077     -0.000279
      4.30974      4.32793      0.06136        -0.000914     -0.000742     -0.000410
      4.04641      4.22537      9.32189         0.001109      0.001111      0.000154
      8.36950      8.54639      9.39890         0.000119     -0.001566      0.000350
      8.28602      4.31979      4.56217        -0.000107      0.001045      0.000410
     10.51238      1.89605      7.43537         0.000286     -0.000291     -0.000022
     10.44992      6.28873     11.81966        -0.000075     -0.000107     -0.000018
      2.17281      6.65025      2.15872         0.000532      0.000124     -0.000128
     10.46418      6.43725      7.05429         0.000485     -0.000029     -0.000386
     10.29837      2.23797     11.44174         0.000115      0.000068     -0.000164
      3.65196      4.23199      4.49799        -0.000203     -0.000096      0.000101
      7.83193      4.44404      9.23193        -0.000001      0.000291     -0.000038
      0.64253      3.83095      0.21296        -0.000050      0.000193      0.000028
      6.18230      6.65085      6.27464        -0.000101     -0.000037     -0.000220
      6.29752      2.02286      2.16152         0.000264      0.000112      0.000392
      6.03982      2.12150      6.79707         0.000189     -0.000083      0.000288
      6.29760      6.70240      2.13252         0.000019      0.000105      0.000273
      8.68644      0.30044      4.54946        -0.000176     -0.000165      0.000023
      4.69253      8.25891      9.94805         0.000063      0.000038     -0.000087
      7.56496      0.34710     13.32122        -0.000009     -0.000032     -0.000166
 -----------------------------------------------------------------------------------
    total drift:                                0.007815      0.007779     -0.003995
```

### From the stresses to their changes

With a finite basis, VASP's normal stresses carry an offset, which its energies don't, and which falls as one over the volume. It can be read from any strain that changes the volume, provided that both its cells settled and stayed in the same state. Between the two signs, Simpson's rule gives the work per volume as (σ₊ + 4σ₀ + σ₋)·ε/3, and the excess of that over the rise in energy per volume, divided by the change in relative volume, is the offset.

| strain | work (MPa) | rise in energy (MPa) | change in relative volume | offset (GPa) |
| --- | --- | --- | --- | --- |
| 1 | 3.54 | -0.14 | 0.020 | 0.184 |
| 2 | 3.56 | -0.15 | 0.020 | 0.185 |
| 3 | 3.47 | -0.29 | 0.020 | 0.188 |

Their median, 0.185 GPa, times the unstrained volume over the cell's own, is taken off every normal stress from here on. The values span 0.004 GPa. That leaves the unstrained cell with a stress of 0.004 0.001 -0.004 0.004 0.001 0.000 GPa.

Strain 1. Less the offset, the relaxed stress is 0.507 0.276 0.267 -0.029 -0.010 0.005 GPa, and the opposite strain's -0.571 -0.287 -0.288 0.034 0.006 -0.002. Half their difference is 0.539 0.281 0.277 -0.032 -0.008 0.003 GPa. From the first points, with the atoms clamped, it is 1.424 0.400 0.428 -0.007 0.041 -0.029 GPa. The atoms relaxed away from where the strain put them. Taking half the difference between the two signs, the root mean square and the largest shift of each element are, in mÅ: O 19.1 and 39.1; Na 7.4 and 8.9; P 8.0 and 8.0; V 10.4 and 11.5; As 4.4 and 4.4; Nb 7.5 and 7.9; Cs 16.1 and 34.0.

Strain 2. Less the offset, the relaxed stress is 0.273 0.434 0.305 -0.003 0.012 -0.001 GPa, and the opposite strain's -0.288 -0.480 -0.334 0.009 -0.015 -0.002. Half their difference is 0.281 0.457 0.319 -0.006 0.014 0.001 GPa. From the first points, with the atoms clamped, it is 0.398 1.328 0.504 -0.006 -0.064 -0.024 GPa. The atoms relaxed away from where the strain put them. Taking half the difference between the two signs, the root mean square and the largest shift of each element are, in mÅ: O 19.5 and 44.0; Na 6.8 and 8.9; P 8.9 and 8.9; V 9.2 and 12.7; As 4.3 and 4.3; Nb 6.5 and 6.8; Cs 17.3 and 38.6.

Strain 3. Less the offset, the relaxed stress is 0.272 0.308 0.479 0.004 -0.021 0.001 GPa, and the opposite strain's -0.285 -0.330 -0.534 0.003 0.026 -0.002. Half their difference is 0.278 0.319 0.507 0.000 -0.023 0.001 GPa. From the first points, with the atoms clamped, it is 0.419 0.497 1.310 -0.011 0.023 0.039 GPa. The atoms relaxed away from where the strain put them. Taking half the difference between the two signs, the root mean square and the largest shift of each element are, in mÅ: O 15.1 and 37.4; Na 7.2 and 9.1; P 4.3 and 4.3; V 4.8 and 5.0; As 11.1 and 11.1; Nb 6.8 and 8.1; Cs 11.0 and 26.9.

Strain 4. Less the offset, the relaxed stress is -0.053 -0.013 -0.009 0.305 -0.001 0.021 GPa, and the opposite strain's 0.041 0.008 -0.010 -0.300 -0.003 -0.019. Half their difference is -0.047 -0.010 0.001 0.303 0.001 0.020 GPa. From the first points, with the atoms clamped, it is -0.007 -0.007 -0.014 0.656 0.047 -0.071 GPa. The atoms relaxed away from where the strain put them. Taking half the difference between the two signs, the root mean square and the largest shift of each element are, in mÅ: O 24.4 and 53.9; Na 9.1 and 9.5; P 19.0 and 19.0; V 5.1 and 5.4; As 14.7 and 14.7; Nb 7.7 and 9.5; Cs 17.2 and 31.9.

Strain 5. Less the offset, the relaxed stress is -0.014 0.015 -0.045 0.003 0.267 -0.026 GPa, and the opposite strain's 0.012 -0.027 0.024 0.002 -0.273 0.025. Half their difference is -0.013 0.021 -0.035 0.001 0.270 -0.025 GPa. From the first points, with the atoms clamped, it is 0.063 -0.094 0.037 0.047 0.566 -0.009 GPa. The atoms relaxed away from where the strain put them. Taking half the difference between the two signs, the root mean square and the largest shift of each element are, in mÅ: O 21.5 and 36.7; Na 9.6 and 10.7; P 18.6 and 18.6; V 8.4 and 9.5; As 12.5 and 12.5; Nb 7.8 and 8.4; Cs 13.7 and 27.4.

Strain 6. Less the offset, the relaxed stress is 0.007 -0.001 -0.007 0.024 -0.025 0.262 GPa, and the opposite strain's -0.004 -0.002 -0.012 -0.015 0.023 -0.259. Half their difference is 0.005 0.001 0.002 0.019 -0.024 0.260 GPa. From the first points, with the atoms clamped, it is -0.042 -0.034 0.060 -0.071 -0.008 0.533 GPa. The atoms relaxed away from where the strain put them. Taking half the difference between the two signs, the root mean square and the largest shift of each element are, in mÅ: O 15.8 and 31.2; Na 5.9 and 7.0; P 3.8 and 3.8; V 4.9 and 5.9; As 7.3 and 7.3; Nb 3.0 and 3.0; Cs 11.8 and 19.5.

### Checks

The energies give a second estimate of each strain's stiffness, ε·Cε/|ε|², which owes nothing to the stresses. It can be much noisier, since the number of plane waves changes in steps with the cell, and so is only a check against gross errors. The sag is the work done on a cell, by the trapezoid rule, less its rise in energy, as a mean over the two signs. It is near zero if the response is linear, and large if the atoms or electrons fell into another state.

| strain | stiffness from the stresses (GPa) | from the energies (GPa) | mean sag (meV/atom) | largest shift of an atom (mÅ) | largest stress that the fit misses (GPa) |
| --- | --- | --- | --- | --- | --- |
| 1 | 53.9 | 54.5 | -0.004 | 41.2 | 0.000 |
| 2 | 45.7 | 45.6 | 0.001 | 45.0 | 0.000 |
| 3 | 50.7 | 50.4 | 0.002 | 37.7 | 0.000 |
| 4 | 20.2 | 20.3 | -0.002 | 57.9 | 0.000 |
| 5 | 18.0 | 17.8 | 0.003 | 39.3 | 0.001 |
| 6 | 17.4 | 17.0 | 0.005 | 31.3 | 0.001 |

To test the k-mesh, strain 1's relaxed cells were calculated again on a 3×3×2 mesh, without relaxing further. Less the offset, the stress came out, in GPa, as:

```
strain 1          0.5060 0.2775 0.2673 -0.0292 -0.0095 0.0046
strain 1 reversed -0.5714 -0.2850 -0.2869 0.0338 0.0059 -0.0021
```

Divided by the strain's smallest component, 1%, the change in half their difference moves a constant by at most 0.03 GPa.

To test the strain's size, strain 6 was repeated at half of it.

For ε₆ = 0.75%, the points were:

```
point 1
DAV:  12    -0.761044423527E+03    0.90550E-06   -0.30155E-06  3585   0.121E-02
   1 F= -.76104442E+03 E0= -.76104442E+03  d E =-.183226E-46
  in kB      -1.65124    -1.65441    -2.07767    -2.66699     0.31805     0.03233
  largest force 170.8 meV/Å
point 2
DAV:   8    -0.761047356422E+03   -0.15270E-05   -0.17666E-05  5220   0.257E-02
   1 F= -.76104736E+03 E0= -.76104736E+03  d E =-.114514E-39
  in kB      -1.87878    -1.84521    -1.83699    -1.23158    -0.09818     0.17268
  largest force 20.2 meV/Å
point 3
DAV:   9    -0.761047344286E+03   -0.55237E-06   -0.16585E-06  3330   0.957E-03
   1 F= -.76104734E+03 E0= -.76104734E+03  d E =-.110798E-32
  in kB      -1.92688    -1.86088    -1.82048    -1.24739    -0.16336     0.09730
  largest force 15.1 meV/Å
point 4
DAV:   7    -0.761047579312E+03   -0.20220E-05   -0.13270E-05  4710   0.169E-02
   1 F= -.76104758E+03 E0= -.76104758E+03  d E =-.298796E-32
  in kB      -1.89035    -1.83961    -1.80827    -1.33161    -0.13922     0.10954
  largest force 5.0 meV/Å
point 5
DAV:  14    -0.761047515257E+03   -0.19583E-07   -0.21081E-07  2280   0.410E-03
   1 F= -.76104752E+03 E0= -.76104752E+03  d E =-.183891E-32
  in kB      -1.91373    -1.87926    -1.81995    -1.31379    -0.12484     0.16064
  largest force 4.9 meV/Å
point 6
DAV:  14    -0.761047608424E+03   -0.17408E-07   -0.17514E-07  2280   0.351E-03
   1 F= -.76104761E+03 E0= -.76104761E+03  d E =-.333330E-32
  in kB      -1.90128    -1.85714    -1.81556    -1.30643    -0.12858     0.12031
  largest force 2.4 meV/Å
point 7
DAV:  14    -0.761047608492E+03   -0.14297E-08   -0.16600E-08  2280   0.118E-03
   1 F= -.76104761E+03 E0= -.76104761E+03  d E =-.351962E-32
  in kB      -1.89960    -1.85521    -1.81418    -1.30668    -0.12846     0.12017
  largest force 2.0 meV/Å
```

For ε₆ = −0.75%, the points were:

```
point 1
DAV:  12    -0.761044314215E+03    0.11391E-05   -0.21953E-06  3405   0.141E-02
   1 F= -.76104431E+03 E0= -.76104431E+03  d E =-.760920E-47
  in kB      -2.08574    -2.00141    -1.49247     2.66006    -0.39561    -0.05089
  largest force 165.1 meV/Å
point 2
DAV:   9    -0.761047308277E+03   -0.12218E-05   -0.58311E-06  3975   0.128E-02
   1 F= -.76104731E+03 E0= -.76104731E+03  d E =-.123483E-42
  in kB      -1.85943    -1.83555    -1.77133     1.24676     0.05591    -0.16361
  largest force 20.1 meV/Å
point 3
DAV:   9    -0.761046931467E+03    0.59148E-06   -0.26457E-06  3525   0.107E-02
   1 F= -.76104693E+03 E0= -.76104693E+03  d E =-.943907E-40
  in kB      -1.85438    -1.81079    -1.81020     1.17422     0.06639    -0.10571
  largest force 28.8 meV/Å
point 4
DAV:   9    -0.761047538379E+03    0.71278E-06   -0.14483E-06  3480   0.954E-03
   1 F= -.76104754E+03 E0= -.76104754E+03  d E =-.323504E-39
  in kB      -1.83794    -1.81224    -1.77579     1.32106     0.07553    -0.13447
  largest force 7.7 meV/Å
point 5
DAV:  14    -0.761047512032E+03   -0.33629E-07   -0.21460E-07  2280   0.436E-03
   1 F= -.76104751E+03 E0= -.76104751E+03  d E =-.355644E-38
  in kB      -1.85133    -1.86361    -1.80722     1.29806     0.06782    -0.12270
  largest force 10.5 meV/Å
point 6
DAV:  14    -0.761047551958E+03   -0.69995E-08   -0.12364E-07  2280   0.274E-03
   1 F= -.76104755E+03 E0= -.76104755E+03  d E =-.894080E-38
  in kB      -1.85291    -1.83755    -1.79108     1.29855     0.06044    -0.12216
  largest force 3.3 meV/Å
point 7
DAV:  14    -0.761047546848E+03   -0.16746E-07   -0.14273E-07  2280   0.273E-03
   1 F= -.76104755E+03 E0= -.76104755E+03  d E =-.346792E-37
  in kB      -1.85980    -1.84065    -1.79168     1.30402     0.06046    -0.12415
  largest force 3.4 meV/Å
point 8
DAV:  14    -0.761047561523E+03   -0.41073E-08   -0.72656E-08  2280   0.225E-03
   1 F= -.76104756E+03 E0= -.76104756E+03  d E =-.789233E-37
  in kB      -1.85252    -1.84589    -1.79049     1.30016     0.06210    -0.12487
  largest force 0.8 meV/Å
point 9
DAV:  14    -0.761047561543E+03   -0.10004E-08   -0.95647E-09  2280   0.895E-04
   1 F= -.76104756E+03 E0= -.76104756E+03  d E =-.236743E-36
  in kB      -1.85241    -1.84613    -1.79056     1.30027     0.06206    -0.12479
  largest force 0.8 meV/Å
```

Less the offset, the relaxed stress is 0.005 0.000 -0.004 0.013 -0.012 0.131 GPa, and the opposite strain's 0.000 -0.001 -0.006 -0.006 0.012 -0.130. Half their difference is 0.002 0.000 0.001 0.010 -0.012 0.130 GPa. Doubled, that is 0.005 0.001 0.002 0.019 -0.024 0.261 GPa, against the whole strain's 0.005 0.001 0.002 0.019 -0.024 0.260. The difference has a part of 0.0001 GPa that is common to the three normal stresses, and at most 0.0007 GPa besides. The first is read as noise in the pressure, which any strain would have, and over a normal strain of 1% it is 0.01 GPa in a constant. The second holds noise as well as any curvature, and over the whole strain's smallest component, 1.5%, it is 0.05 GPa.

### The tensor

A least-squares fit of a tensor with the crystal's symmetry to all these stresses has 15 to spare. It leaves at most 0.06 GPa unexplained in a constant, and a standard deviation of 0.04 GPa. With the atoms relaxed it is, in GPa:

```
    53.9     28.1     27.8     -3.1     -0.8      0.3
    28.1     45.7     31.9     -0.7      1.4      0.0
    27.8     31.9     50.7      0.0     -2.3      0.1
    -3.1     -0.7      0.0     20.2      0.1      1.3
    -0.8      1.4     -2.3      0.1     18.0     -1.6
     0.3      0.0      0.1      1.3     -1.6     17.4
```

With the atoms clamped it is:

```
   142.4     39.9     42.4     -0.5      4.2     -2.9
    39.9    132.8     50.0     -0.5     -6.3     -2.3
    42.4     50.0    131.0     -1.0      2.4      3.9
    -0.5     -0.5     -1.0     43.7      3.1     -4.8
     4.2     -6.3      2.4      3.1     37.7     -0.6
    -2.9     -2.3      3.9     -4.8     -0.6     35.5
```

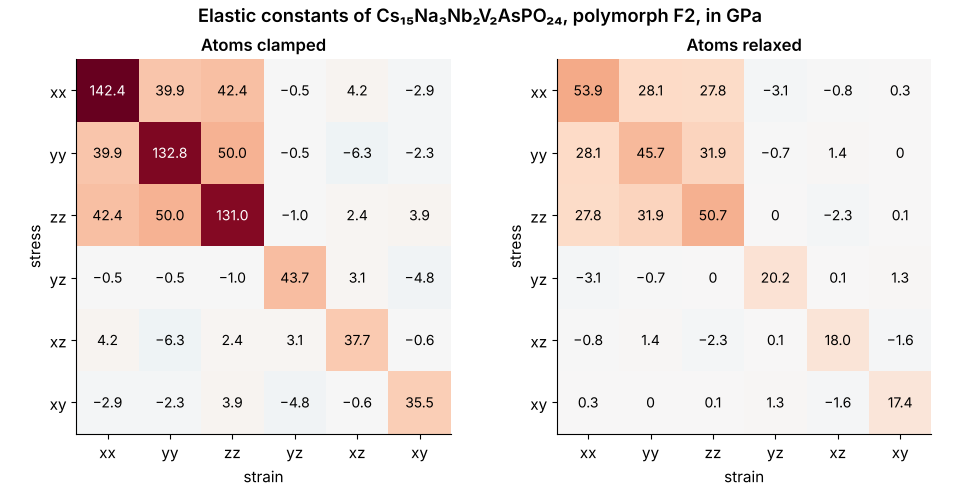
The elastic constants of polymorph F2 in GPa, with the atoms carried along by the strain (left) and after they relax (right). The atoms' own relaxation lowers the six diagonal constants by 51 to 66%.

The error bar of a constant is taken as the root of the summed squares of the fit's scatter, the change with the mesh and the change with the size of the strain, which is √(0.04² + 0.03² + 0.05²) = 0.07 GPa. A constant with an index of 1, 2 or 3 also has the noise in the pressure, which makes √(0.07² + 0.01²) = 0.07 GPa. It covers those alone, as far as the runs here test them. It leaves out the cutoff, the Fourier grids, the limit on forces, the stress left in the unstrained cell, the functional's error and the effect of temperature.

A crystal is mechanically stable if every strain costs energy, which needs all six eigenvalues to be positive in Kelvin's form, where each shear's row and column is multiplied by √2. They are 15.3, 24.8, 31.9, 38.3, 42.1 and 108.9 GPa. It is mechanically stable, since the tensor's least eigenvalue is 15.3 GPa, for a strain in the proportions ε₁ = −0.16, ε₂ = 1, ε₃ = −0.8, ε₅ = −0.33. This tests uniform strains only. The atoms relax within each strained cell's own size and symmetry, so an unstable vibration need not show.

### A polycrystal's moduli

The compliance is the tensor's inverse. In 1/TPa it is:

```
   29.57   -12.27    -8.44     4.23     1.15    -0.69
  -12.27    44.93   -21.91    -0.32    -6.88    -0.31
   -8.44   -21.91    38.47    -2.18     6.31     0.65
    4.23    -0.32    -2.18    50.45    -0.57    -3.92
    1.15    -6.88     6.31    -0.57    57.44     5.37
   -0.69    -0.31     0.65    -3.92     5.37    58.41
```

Voigt's bound gives every grain the same strain. With A = C₁₁ + C₂₂ + C₃₃ = 150.3, B = C₁₂ + C₁₃ + C₂₃ = 87.8 and D = C₄₄ + C₅₅ + C₆₆ = 55.5 GPa, the bulk modulus is (A + 2B)/9 = 36.2 GPa and the shear modulus (A − B + 3D)/15 = 15.3 GPa. Reuss's bound gives every grain the same stress. The same sums of the compliance are A′ = 112.97, B′ = -42.61 and D′ = 166.30 per TPa, so the bulk modulus is 1/(A′ + 2B′) = 36.0 GPa and the shear modulus 15/(4A′ − 4B′ + 3D′) = 13.4 GPa.

Hill's means of the two bounds are K = 36.1 GPa and G = 14.3 GPa. Young's modulus is then 9KG/(3K + G) = 38.0 GPa, and Poisson's ratio (3K − 2G)/(6K + 2G) = 0.325. The universal index of anisotropy comes from the ratios of the bounds, as 5 × 15.271/13.379 + 36.213/36.040 − 6 = 0.71, where an isotropic solid has 0.

Pugh's ratio K/G is 2.52. The larger it is, the more easily the crystal shears for its resistance to compression.

### How it depends on direction

Written with four indices, C_ijkl is the entry of Voigt's matrix, and S_ijkl is that of the compliance above, halved for each of its two pairs of indices that is a shear. Along a unit vector n, Young's modulus is 1/(S_ijkl n_i n_j n_k n_l), and the linear compressibility, by which a pressure shortens that direction, is S_ijkk n_i n_j. The shear modulus and Poisson's ratio also depend on a second direction at right angles, so the table has their ranges. The squares of the three sound speeds are the eigenvalues of C_ijkl n_j n_l over the density. The directions are those of the conventional cell.

| direction | Young's modulus (GPa) | linear compressibility (1/TPa) | shear modulus (GPa) | Poisson's ratio | sound speeds (km/s) |
| --- | --- | --- | --- | --- | --- |
| [1 0 0] | 33.8 | 8.86 | 15.8 to 19.0 | 0.25 to 0.45 | 1.85, 2.03, 3.40 |
| [0 1 0] | 22.3 | 10.75 | 16.7 to 20.4 | 0.25 to 0.51 | 1.90, 2.10, 3.13 |
| [0 0 1] | 25.6 | 8.33 | 16.3 to 20.9 | 0.20 to 0.59 | 1.89, 2.12, 3.28 |
| [1 1 0] | 37.6 | 9.64 | 9.9 to 19.3 | 0.08 to 0.56 | 1.50, 2.04, 3.49 |
| [1 −1 0] | 35.6 | 10.04 | 10.1 to 18.4 | 0.07 to 0.57 | 1.52, 2.00, 3.47 |
| [1 0 1] | 31.5 | 8.74 | 11.9 to 20.2 | 0.06 to 0.66 | 1.62, 2.08, 3.42 |
| [1 0 −1] | 31.6 | 8.03 | 13.5 to 19.3 | 0.15 to 0.60 | 1.75, 2.04, 3.47 |
| [0 1 1] | 42.2 | 9.69 | 8.8 to 15.9 | 0.25 to 0.34 | 1.46, 1.86, 3.55 |
| [0 1 −1] | 38.9 | 8.27 | 8.9 to 17.6 | 0.28 to 0.40 | 1.48, 1.97, 3.59 |
| [1 1 1] | 39.8 | 9.52 | 10.2 to 15.2 | 0.15 to 0.47 | 1.60, 1.87, 3.50 |
| [1 1 −1] | 41.9 | 7.97 | 9.3 to 17.3 | 0.21 to 0.46 | 1.51, 1.96, 3.63 |
| [1 −1 1] | 44.1 | 8.69 | 10.0 to 13.2 | 0.16 to 0.46 | 1.56, 1.72, 3.65 |
| [1 −1 −1] | 44.2 | 9.54 | 8.8 to 16.7 | 0.18 to 0.40 | 1.45, 1.93, 3.55 |

Over all directions, given as Cartesian unit vectors, Young's modulus runs from 22.3 GPa along (0.00, 1.00, 0.00) to 52.0 GPa along (-0.59, 0.61, -0.53), and the linear compressibility runs from 7.77 per TPa along (-0.29, -0.28, 0.92) to 11.02 per TPa along (-0.04, 0.96, 0.28). The shear modulus runs from 7.7 to 21.1 GPa, and Poisson's ratio from 0.04 to 0.67.

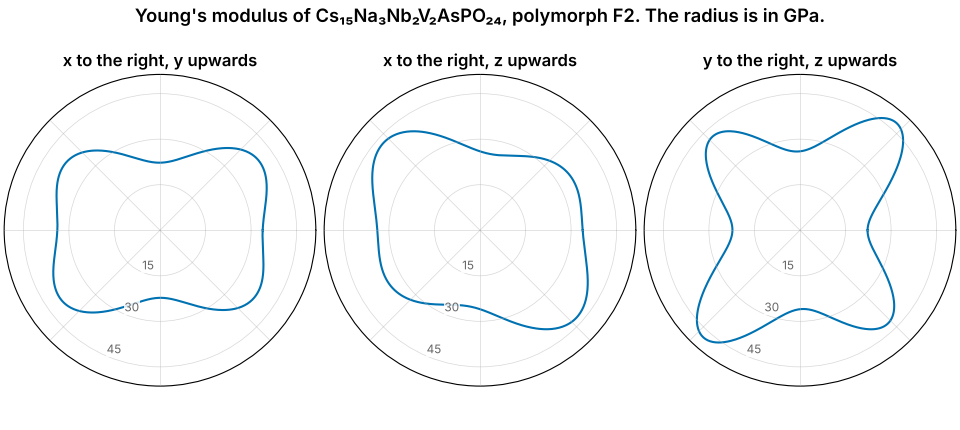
Young's modulus of polymorph F2 along each direction in the three Cartesian planes. An isotropic solid would give three equal circles. Over all directions, in these planes or not, it runs from 22.3 to 52.0 GPa.

### Sound and the Debye temperature

With the standard atomic masses, the cell's 2840.12 u in 1009.45 Å³ make a density ρ of 4.672 g/cm³. In a polycrystal the longitudinal speed is √((K + 4G/3)/ρ) = 3.438 km/s and the transverse √(G/ρ) = 1.751 km/s. With these as v_l and v_t, Debye's mean speed is v = [(2/v_t³ + 1/v_l³)/3]^(−1/3) = 1.962 km/s. Averaging the single crystal's own 1/v³ over directions gives 1.947 km/s instead. With 48 atoms in the cell, Debye's wave number is k_D = (6π² N/V)^(1/3) = 1.4121 per Å, and the Debye temperature is ħ k_D v/k_B = 212 K. It governs the lattice's heat capacity at low temperatures, and ignores the optical branches.

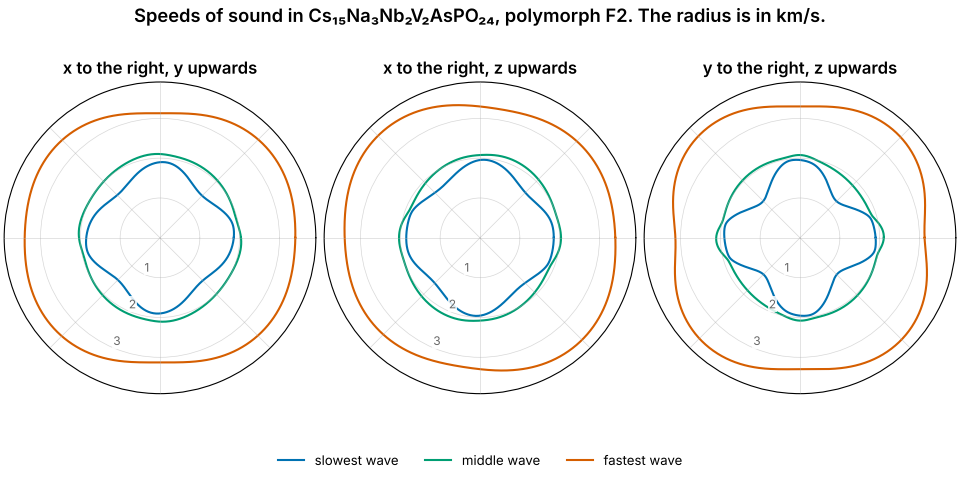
The phase speeds of the three sound waves of polymorph F2 along each direction in the three Cartesian planes. In these planes the slowest falls to 1.30 km/s, and the fastest reaches 3.62 km/s.

For error bars, the working above was repeated on 1,000 tensors. In each, every independent constant was shifted by a Gaussian draw with a standard deviation of 0.07 GPa. The noise in the pressure, 0.01 GPa, was drawn once for all the constants whose indices are both at most 3, and separately for each that has one such index. Half the range that holds the middle 68% of the results gives K = 36.13 ± 0.03 GPa, G = 14.32 ± 0.03 GPa, a Young's modulus of 38.0 ± 0.1 GPa, a Poisson's ratio of 0.3249 ± 0.0003, a longitudinal speed of 3.438 ± 0.001 km/s, a transverse speed of 1.751 ± 0.002 km/s and a Debye temperature of 211.6 ± 0.2 K. These leave out the uncertainty of Hill's mean itself, which the bounds put within ±0.1 GPa for K and ±0.9 GPa for G.

### Films

A film that is held to a substrate has an equal strain e in its plane and no stress on its faces. Its energy per volume is M e², where M is the plane's biaxial modulus, and its strain along the normal is proportional to e. The tensor gives these for the low-index planes:

| plane | biaxial modulus (GPa) | normal strain over e | energy at a misfit of 2% (meV/atom) |
| --- | --- | --- | --- |
| (1 0 0) | 53.0 | -0.99 | 2.8 |
| (0 1 0) | 40.5 | -1.31 | 2.1 |
| (0 0 1) | 42.0 | -1.19 | 2.2 |
| (1 1 0) | 59.9 | -0.88 | 3.1 |
| (1 0 1) | 53.9 | -1.00 | 2.8 |
| (1 0 −1) | 60.4 | -0.84 | 3.2 |
| (1 −1 0) | 57.6 | -0.97 | 3.0 |
| (0 1 1) | 61.4 | -0.96 | 3.2 |
| (0 1 −1) | 54.5 | -0.99 | 2.9 |
| (1 1 1) | 61.8 | -0.89 | 3.2 |
| (1 1 −1) | 63.6 | -0.77 | 3.3 |
| (1 −1 1) | 64.3 | -0.84 | 3.4 |
| (1 −1 −1) | 61.1 | -0.90 | 3.2 |

### How far to trust it

These are the constants of a perfect crystal at 0 K without vibrations. Warming usually softens a crystal, and pores soften a polycrystal much more. No error bar here covers the functional's own error. The cell has no centre of inversion, so a strain may polarise it. These constants are at zero electric field, and the sound speeds leave out the stiffening that such a polarisation would bring.

## Compression and biaxial strain of Cs15Na3Nb2V2AsPO24, polymorph F2

The elastic constants hold for small strains. These calculations go further, to see how the crystal stiffens under pressure, which of its bonds give way, and what it would cost to hold it to a substrate. They also follow its gap.

This polymorph has several orderings, and the values are for one of them: F2-5, 48 atoms in P1, standing for 44% of the weight at 300 K.

### The set-up

The settings and the unstrained structure are those of the elastic constants: VASP with plane waves up to 600 eV and r²SCAN+rVV10, in a cell of 48 atoms with a 2×2×2 k-mesh. There is no spin polarisation or spin–orbit coupling. Normal stresses first have the finite basis's offset taken off, which the strained cells put at 0.185 GPa, with tension positive, times the unstrained volume over the cell's own. The unstrained cell keeps a stress of 0.004 0.001 -0.004 0.004 0.001 0.000 GPa, with tension positive and in the order xx, yy, zz, yz, xz, xy. All pressures, stresses and energies here are counted from the unstrained cell's. A gap is the least over the k-mesh and the two k-points at which an earlier k-mesh had its band edges, so an edge that moved elsewhere, or to another k-point that was equivalent before the strain, would be missed. The k-points are in the calculated cell's reciprocal vectors. A relaxation starts from a guess in the open learned potential PET-OMat, as far as that stays near the start, and DFT takes it to forces under 10 meV/Å, or 20 after eight points. One that doesn't get there may end by repeating its best geometry. For each point the listings have VASP's last cycle, its energy in eV and its stress, and then the largest force. The stress is in kbar, in the order xx, yy, zz, xy, yz, zx, and is positive in compression, so a tenth of the mean of the first three is a pressure in GPa. The unstrained cell's last point was:

```
DAV:  14    -0.761050569552E+03   -0.13570E-08   -0.12829E-08  2280   0.101E-03
   1 F= -.76105057E+03 E0= -.76105057E+03  d E =-.450901E-34
  in kB      -1.89228    -1.85957    -1.81372    -0.00012    -0.03959    -0.00552
```

The levels, in eV, are:

```
on the mesh  k = 0.0000 0.0000 0.0000  highest filled 2.0621  lowest empty 6.1990
on the mesh  k = 0.0000 0.0000 0.5000  highest filled 2.0613  lowest empty 6.1951
at an edge   k = 0.0000 0.0000 0.0000  highest filled 2.0619  lowest empty 6.1991
at an edge   k = 0.0000 0.0000 0.5000  highest filled 2.0611  lowest empty 6.1952
```

The gap is 6.1951 − 2.0621 = 4.1330 eV.

### Under pressure

At each pressure the cell and the atoms relax to the least enthalpy, E + PV. The cell keeps its atoms and whatever symmetry it has, so a transition that needs a larger or less symmetric one would not show. Space groups are those found within 0.01 Å.

At a target of 0.75 GPa the points were:

```
point 1
DAV:  14    -0.760719839787E+03    0.69627E-06   -0.14799E-06  3255   0.955E-03
   1 F= -.76071984E+03 E0= -.76071984E+03  d E =-.215510E-35
  in kB      -3.63630    -4.66824    -4.37111    -0.71266     1.02309    -0.42928
  largest force 526.6 meV/Å
point 2
DAV:  14    -0.760874463182E+03    0.18737E-05   -0.22117E-06  3465   0.118E-02
   1 F= -.76087446E+03 E0= -.76087446E+03  d E =-.171152E-53
  in kB       3.02468     2.99693     3.03580    -0.24109     0.70932    -0.11883
  largest force 183.3 meV/Å
point 3
DAV:  13    -0.760936128537E+03    0.21254E-05   -0.30941E-06  3450   0.142E-02
   1 F= -.76093613E+03 E0= -.76093613E+03  d E =-.102337E-11
  in kB       3.42505     2.77752     2.74876    -0.22790     0.62600     0.12762
  largest force 344.5 meV/Å
point 4
DAV:  13    -0.760952925141E+03    0.84719E-06   -0.51171E-06  4035   0.147E-02
   1 F= -.76095293E+03 E0= -.76095293E+03  d E =-.121449E-10
  in kB       5.64580     4.71393     5.37611    -0.11217     0.20686     0.70011
  largest force 526.4 meV/Å
point 5
DAV:  13    -0.760944476938E+03    0.10651E-06   -0.36999E-06  4050   0.127E-02
   1 F= -.76094448E+03 E0= -.76094448E+03  d E =-.909636E-63
  in kB       6.70496     7.19682     6.32438    -0.11223    -0.35467    -0.26686
  largest force 389.1 meV/Å
point 6
DAV:  13    -0.760991390232E+03    0.43693E-06   -0.21080E-06  3360   0.146E-02
   1 F= -.76099139E+03 E0= -.76099139E+03  d E =-.626029E-15
  in kB       6.55041     6.73471     6.52995     0.05137    -0.01959     0.06324
  largest force 127.7 meV/Å
point 7
DAV:  10    -0.761004419339E+03    0.86991E-06   -0.12429E-05  4935   0.142E-02
   1 F= -.76100442E+03 E0= -.76100442E+03  d E =-.405175E-12
  in kB       4.70512     4.49035     4.18434    -0.04181     0.12587    -0.11956
  largest force 167.2 meV/Å
point 8
DAV:  10    -0.760996309339E+03    0.78985E-06   -0.11043E-05  5145   0.227E-02
   1 F= -.76099631E+03 E0= -.76099631E+03  d E =-.291420E-63
  in kB       4.94016     4.37197     4.43867    -0.08549     0.02383     0.15170
  largest force 251.0 meV/Å
point 9
DAV:  10    -0.761000176918E+03   -0.35867E-06   -0.11376E-05  4995   0.197E-02
   1 F= -.76100018E+03 E0= -.76100018E+03  d E =-.151494E-14
  in kB       6.05973     6.44098     6.25308    -0.02941    -0.08291    -0.07251
  largest force 57.6 meV/Å
point 10
DAV:   8    -0.761002356256E+03    0.16269E-05   -0.16087E-05  5115   0.201E-02
   1 F= -.76100236E+03 E0= -.76100236E+03  d E =-.194020E-15
  in kB       5.79071     5.89604     5.79310     0.00772    -0.04036    -0.01949
  largest force 52.2 meV/Å
point 11
DAV:  10    -0.761005939350E+03    0.34568E-06   -0.27041E-06  3360   0.107E-02
   1 F= -.76100594E+03 E0= -.76100594E+03  d E =-.475958E-17
  in kB       4.70387     4.31120     4.59409    -0.06282     0.08641     0.15436
  largest force 130.9 meV/Å
point 12
DAV:  10    -0.761004503736E+03    0.35706E-06   -0.11534E-06  3345   0.107E-02
   1 F= -.76100450E+03 E0= -.76100450E+03  d E =-.276451E-15
  in kB       5.57549     5.63851     5.57115     0.00042    -0.04160    -0.04559
  largest force 29.1 meV/Å
point 13
DAV:   8    -0.761005299404E+03    0.18144E-05   -0.17423E-05  5715   0.290E-02
   1 F= -.76100530E+03 E0= -.76100530E+03  d E =-.479687E-16
  in kB       5.47236     5.46310     5.57344    -0.02850    -0.01633     0.01656
  largest force 31.9 meV/Å
point 14
DAV:   9    -0.761004995449E+03   -0.71918E-06   -0.48175E-06  3555   0.150E-02
   1 F= -.76100500E+03 E0= -.76100500E+03  d E =-.344849E-16
  in kB       5.70100     5.63439     5.57332     0.00121    -0.06168     0.03057
  largest force 34.3 meV/Å
point 15
DAV:   9    -0.761005264599E+03   -0.12177E-05   -0.41621E-06  3525   0.123E-02
   1 F= -.76100526E+03 E0= -.76100526E+03  d E =-.782132E-16
  in kB       5.58222     5.63682     5.70030     0.00955    -0.03738    -0.02086
  largest force 9.2 meV/Å
```

The last point's cell, positions and forces are:

```
  volume of cell :      989.72
      direct lattice vectors                 reciprocal lattice vectors
     8.380813979  0.000439084 -0.001826364     0.119313064 -0.003316059 -0.033321967
     0.238351633  8.642917410 -0.006661181    -0.000006124  0.115701622 -0.000285257
     3.816716102  0.033887012 13.662810607     0.000015946  0.000055966  0.073186789

 POSITION                                       TOTAL-FORCE (eV/Angst)
 -----------------------------------------------------------------------------------
      6.44721      4.18027      4.26860         0.004063     -0.000841      0.001302
     10.74789      4.49169      9.29389        -0.004145      0.000799      0.001646
      3.59725      3.64450      1.46258        -0.004955     -0.003084      0.007101
      8.70136      6.14077      4.37724        -0.001871     -0.006095     -0.002630
      4.79729      4.83136     10.65131         0.003280      0.003315      0.005505
      6.00939      4.03157      0.05652         0.002365      0.000394      0.000409
      4.33826      2.53276      9.24816        -0.001101     -0.001902      0.000355
      4.75086      7.20141     13.11002        -0.002448     -0.002525     -0.001553
      8.66121      3.79949      6.26267        -0.001114      0.004217     -0.007712
      4.67538      4.88560      7.83463         0.001351      0.002051     -0.005875
      4.56238      1.25884     12.36497         0.000677      0.002580     -0.002192
      9.16422      3.35690      3.25381        -0.000247     -0.002286      0.001409
      3.29504      1.34884      4.73252         0.001868     -0.000842     -0.001255
      8.07239      8.42569      7.51403         0.000724      0.001049      0.001223
     10.62542      0.15121     13.47794         0.000770      0.003194      0.002124
      5.57326      0.24172      4.46868        -0.001749     -0.000682     -0.000339
     10.21199      8.42834      9.56535        -0.000419      0.000441      0.000317
      0.68731      0.56649      1.41546         0.003368     -0.002055      0.002155
      7.55026      1.53754      9.94428         0.000995     -0.003779     -0.000167
      7.38752      3.74465     12.31117        -0.002008     -0.002310     -0.003886
      3.73262      7.45485      4.69865        -0.000016     -0.001728      0.001571
      7.56152      7.18481     10.31997         0.000534     -0.000101     -0.001041
      4.09994      6.02796      0.03049        -0.001490      0.007257     -0.000727
      3.88503      0.16673      2.59640        -0.000570     -0.000005     -0.001205
      2.36441      1.91639      2.46718         0.002942     -0.000908      0.000858
      5.85082      2.59248     11.03439         0.000451      0.001430      0.000745
      6.36049      5.99026     11.88896        -0.000182     -0.000775     -0.000269
      4.06351      0.13693      4.14200         0.001093      0.002218      0.002638
      3.95325      0.13583     13.51758         0.001682      0.001123     -0.002406
      4.32360      4.33027      0.06144         0.005184     -0.001159     -0.002724
      4.04162      4.21413      9.25569        -0.001940     -0.002860     -0.000884
      8.38224      8.53886      9.34121        -0.002350      0.002393     -0.002530
      8.26541      4.35071      4.53174        -0.001887      0.003859      0.006651
     10.47944      1.92381      7.38993        -0.000913      0.001259     -0.000511
     10.43433      6.30979     11.75277         0.000411     -0.001223     -0.000301
      2.20990      6.60674      2.14964         0.001175     -0.000753     -0.003015
     10.43398      6.46243      7.01158         0.000163      0.001206      0.000852
     10.24114      2.29559     11.35926        -0.001407      0.000962      0.000902
      3.65160      4.24523      4.49420         0.000170     -0.001027     -0.000014
      7.80359      4.46053      9.16323        -0.001198     -0.001758      0.000919
      0.66182      3.81451      0.20693        -0.000309      0.001130      0.001112
      6.18946      6.64761      6.25691         0.001874     -0.000300      0.001611
      6.27767      2.05081      2.16086        -0.000569     -0.000414     -0.000252
      6.01940      2.14991      6.74879        -0.001086      0.000340      0.000784
      6.33406      6.68862      2.10644        -0.000503     -0.000353     -0.000502
      8.64910      0.37353      4.52630         0.000095     -0.001302     -0.000354
      4.72566      8.20399      9.86117        -0.000598      0.000730      0.000526
      7.52377      0.40594     13.24117        -0.000158     -0.000880     -0.000369
 -----------------------------------------------------------------------------------
    total drift:                                0.004384      0.001014      0.008367
```

The levels, in eV, are:

```
on the mesh  k = 0.0000 0.0000 0.0000  highest filled 2.1694  lowest empty 6.3352
on the mesh  k = 0.0000 0.0000 0.5000  highest filled 2.1686  lowest empty 6.3308
at an edge   k = 0.0000 0.0000 0.0000  highest filled 2.1694  lowest empty 6.3349
at an edge   k = 0.0000 0.0000 0.5000  highest filled 2.1686  lowest empty 6.3305
```

The gap is 6.3305 − 2.1694 = 4.1611 eV.

At a target of 2.00 GPa the points were:

```
point 1
DAV:  12    -0.760566250626E+03    0.37168E-06   -0.94114E-06  5085   0.180E-02
   1 F= -.76056625E+03 E0= -.76056625E+03  d E =-.295622E-38
  in kB      13.81022     9.68728    12.28295    -0.09360     0.76312     0.48761
  largest force 568.3 meV/Å
point 2
DAV:  13    -0.760663354641E+03    0.64584E-06   -0.95860E-06  4875   0.156E-02
   1 F= -.76066335E+03 E0= -.76066335E+03  d E =-.307969E-27
  in kB      16.88469    16.15119    16.69350    -0.16662     0.57563     0.02218
  largest force 272.0 meV/Å
point 3
DAV:  13    -0.760718221551E+03    0.30582E-06   -0.38741E-06  3660   0.133E-02
   1 F= -.76071822E+03 E0= -.76071822E+03  d E =-.305414E-37
  in kB      16.05549    14.83293    15.29530    -0.18076     0.61786     0.20958
  largest force 359.0 meV/Å
point 4
DAV:  13    -0.760714415860E+03    0.11739E-05   -0.93888E-06  4620   0.154E-02
   1 F= -.76071442E+03 E0= -.76071442E+03  d E =-.555790E-51
  in kB      18.52878    18.89201    18.66212    -0.17409    -0.05695     0.35062
  largest force 356.8 meV/Å
point 5
DAV:  13    -0.760716972724E+03    0.18636E-06   -0.40319E-06  4170   0.106E-02
   1 F= -.76071697E+03 E0= -.76071697E+03  d E =-.596945E-32
  in kB      19.17720    20.33945    19.82861     0.35618    -0.37820    -0.10787
  largest force 586.1 meV/Å
point 6
DAV:  12    -0.760757727652E+03    0.14087E-05   -0.98714E-06  4590   0.143E-02
   1 F= -.76075773E+03 E0= -.76075773E+03  d E =-.762290E-40
  in kB      18.07863    18.35141    17.75151    -0.05909     0.02399    -0.10999
  largest force 121.6 meV/Å
point 7
DAV:  10    -0.760768624614E+03    0.12455E-05   -0.63146E-06  4290   0.158E-02
   1 F= -.76076862E+03 E0= -.76076862E+03  d E =-.117224E-37
  in kB      17.38948    16.80563    17.55838    -0.02363     0.12983     0.20866
  largest force 310.8 meV/Å
point 8
DAV:  11    -0.760759786818E+03   -0.63189E-06   -0.24673E-06  3285   0.136E-02
   1 F= -.76075979E+03 E0= -.76075979E+03  d E =-.131405E-39
  in kB      18.17316    18.32562    18.04027    -0.03419    -0.04123    -0.09294
  largest force 23.1 meV/Å
point 9
DAV:   9    -0.760762899266E+03   -0.14068E-06   -0.46567E-06  3750   0.150E-02
   1 F= -.76076290E+03 E0= -.76076290E+03  d E =-.412192E-40
  in kB      17.97974    17.88866    17.99444    -0.00371    -0.02604     0.04350
  largest force 54.1 meV/Å
point 10
DAV:   7    -0.760767612972E+03    0.37994E-06   -0.86489E-06  4590   0.256E-02
   1 F= -.76076761E+03 E0= -.76076761E+03  d E =-.450980E-38
  in kB      17.91644    18.03068    18.02961     0.00640    -0.04639     0.01122
  largest force 41.8 meV/Å
point 11
DAV:   9    -0.760765145990E+03   -0.61924E-06   -0.24495E-06  3435   0.991E-03
   1 F= -.76076515E+03 E0= -.76076515E+03  d E =-.140396E-38
  in kB      18.05752    18.13132    18.13550    -0.00181    -0.04298    -0.02427
  largest force 18.9 meV/Å
```

The last point's cell, positions and forces are:

```
  volume of cell :      961.52
      direct lattice vectors                 reciprocal lattice vectors
     8.303273313  0.003234148 -0.003424575     0.120421915 -0.003429864 -0.033587314
     0.239099849  8.547727270 -0.015621314    -0.000045637  0.116991134 -0.000166608
     3.778769606  0.020765090 13.546050430     0.000030391  0.000134047  0.073813572

 POSITION                                       TOTAL-FORCE (eV/Angst)
 -----------------------------------------------------------------------------------
      6.37349      4.13394      4.23289         0.002578      0.001354     -0.000242
     10.62715      4.43284      9.19212        -0.002934      0.000765      0.000854
      3.56898      3.61202      1.46332        -0.003662     -0.005582      0.009957
      8.62294      6.09270      4.35847        -0.001036     -0.008952     -0.000801
      4.74033      4.77572     10.56364         0.002478      0.002499      0.003758
      5.97889      3.99807      0.06526         0.000531      0.002018      0.000591
      4.29825      2.47731      9.16545        -0.001171     -0.000733      0.000136
      4.67757      7.06323     13.01019         0.005652     -0.008571     -0.005924
      8.59125      3.73201      6.21109        -0.000500      0.001263     -0.003140
      4.63232      4.82412      7.74947         0.001549      0.000778     -0.003600
      4.52876      1.20547     12.23405         0.001129      0.002562     -0.001030
      9.07922      3.33346      3.19370         0.002361     -0.001723      0.000949
      3.27499      1.35493      4.68047         0.000430      0.004019      0.001292
      7.99990      8.33648      7.43022        -0.000749     -0.000063     -0.000315
     10.50464      0.14818     13.35538        -0.008482     -0.003789     -0.000452
      5.53853      0.22572      4.42531        -0.000282     -0.000877     -0.001202
     10.13128      8.32191      9.47957         0.003810      0.001397     -0.000689
      0.67914      0.56190      1.40724         0.000503      0.000686     -0.001597
      7.48617      1.53773      9.86164        -0.002951      0.003982      0.003003
      7.32759      3.69271     12.19715        -0.002385     -0.004962     -0.007654
      3.68676      7.36994      4.66846        -0.002631     -0.008561      0.003092
      7.48391      7.09498     10.23745        -0.000399     -0.005368      0.002225
      4.07154      5.98777      0.02851        -0.004804      0.007419     -0.001361
      3.85026      0.14575      2.55984        -0.000526      0.000564     -0.006376
      2.35093      1.89740      2.43638        -0.000253     -0.001597      0.000263
      5.79407      2.55886     10.93966        -0.001496      0.001404     -0.000287
      6.29495      5.91394     11.79250         0.000451     -0.001659      0.001838
      4.02946      0.13116      4.10262         0.004557      0.004548      0.002749
      3.90680      0.10650     13.39856        -0.002810      0.017760      0.005819
      4.29493      4.29331      0.06400         0.008379     -0.002970     -0.000043
      3.99583      4.15491      9.16687         0.000088     -0.001249      0.000197
      8.30542      8.44261      9.25596         0.001578     -0.002034     -0.004394
      8.18941      4.30349      4.49100        -0.000795      0.004092      0.000865
     10.39232      1.87106      7.31984        -0.000915      0.000848     -0.000444
     10.32835      6.22545     11.63908         0.001090      0.000618     -0.000041
      2.18154      6.51553      2.13296         0.000198     -0.000830     -0.001733
     10.33131      6.39940      6.94985         0.000755      0.001433      0.001690
     10.14899      2.27063     11.25690        -0.000754      0.000460      0.000831
      3.60513      4.21660      4.48211         0.000106     -0.000016     -0.001406
      7.71940      4.40649      9.06575         0.000028     -0.000883      0.000092
      0.65527      3.77552      0.19001         0.000626      0.003396      0.001170
      6.13537      6.57328      6.20362         0.001537     -0.000765      0.001101
      6.22485      2.02586      2.14192         0.000847     -0.001109     -0.000136
      5.95589      2.11816      6.68163        -0.000433      0.000015      0.000230
      6.30753      6.60809      2.07277        -0.000392      0.000830     -0.000698
      8.57568      0.39114      4.48438         0.000297     -0.002138      0.000123
      4.68494      8.07390      9.72782        -0.000468      0.000281      0.000014
      7.45398      0.40997     13.12256        -0.000732     -0.000562      0.000728
 -----------------------------------------------------------------------------------
    total drift:                                0.005232      0.003605      0.017059
```

The levels, in eV, are:

```
on the mesh  k = 0.0000 0.0000 0.0000  highest filled 2.3358  lowest empty 6.5375
on the mesh  k = 0.0000 0.0000 0.5000  highest filled 2.3350  lowest empty 6.5331
at an edge   k = 0.0000 0.0000 0.0000  highest filled 2.3359  lowest empty 6.5376
at an edge   k = 0.0000 0.0000 0.5000  highest filled 2.3352  lowest empty 6.5332
```

The gap is 6.5331 − 2.3359 = 4.1972 eV.

At a target of 4.00 GPa the points were:

```
point 1
DAV:  12    -0.759928367252E+03   -0.24693E-06   -0.14821E-05  5505   0.201E-02
   1 F= -.75992837E+03 E0= -.75992837E+03  d E =-.504614E-25
  in kB      33.15733    32.76960    32.87161    -0.24080     0.77557    -0.68151
  largest force 515.2 meV/Å
point 2
DAV:  13    -0.759926370704E+03    0.84332E-06   -0.58058E-06  4065   0.164E-02
   1 F= -.75992637E+03 E0= -.75992637E+03  d E =-.296859E-18
  in kB      36.44044    36.08491    35.83235    -0.60054     0.72138    -0.29595
  largest force 190.0 meV/Å
point 3
DAV:  13    -0.759979013367E+03    0.58911E-06   -0.24632E-06  3390   0.102E-02
   1 F= -.75997901E+03 E0= -.75997901E+03  d E =-.115429E-22
  in kB      36.13890    35.40135    35.06607    -0.54535     0.84429    -0.21460
  largest force 391.2 meV/Å
point 4
DAV:  12    -0.759979495419E+03    0.18170E-05   -0.13178E-05  5100   0.217E-02
   1 F= -.75997950E+03 E0= -.75997950E+03  d E =-.683565E-36
  in kB      37.48775    36.54366    37.60330    -0.39682     0.36173     0.81407
  largest force 563.5 meV/Å
point 5
DAV:  13    -0.760004495026E+03   -0.51688E-06   -0.20704E-06  3660   0.108E-02
   1 F= -.76000450E+03 E0= -.76000450E+03  d E =-.142800E-32
  in kB      39.42874    39.68605    38.70463     0.23315    -0.45761    -0.23292
  largest force 291.3 meV/Å
point 6
DAV:  13    -0.760088121375E+03    0.21900E-06   -0.16762E-06  3225   0.978E-03
   1 F= -.76008812E+03 E0= -.76008812E+03  d E =-.661730E-21
  in kB      37.76050    37.43004    37.48419    -0.12442     0.07824    -0.00832
  largest force 399.9 meV/Å
point 7
DAV:  11    -0.760068998533E+03   -0.23096E-05   -0.15129E-05  4920   0.158E-02
   1 F= -.76006900E+03 E0= -.76006900E+03  d E =-.128199E-34
  in kB      37.57718    37.80347    37.72029    -0.08179     0.00669    -0.03947
  largest force 124.7 meV/Å
point 8
DAV:  10    -0.760076803320E+03    0.93104E-06   -0.35426E-06  3660   0.124E-02
   1 F= -.76007680E+03 E0= -.76007680E+03  d E =-.209190E-32
  in kB      37.47384    37.17836    37.55305     0.03143    -0.01817     0.09137
  largest force 181.4 meV/Å
point 9
DAV:  10    -0.760080508565E+03    0.66002E-06   -0.28956E-06  3525   0.147E-02
   1 F= -.76008051E+03 E0= -.76008051E+03  d E =-.116500E-29
  in kB      38.00785    38.01944    38.14940    -0.00645    -0.15710     0.07689
  largest force 151.4 meV/Å
point 10
DAV:   9    -0.760080572911E+03   -0.15520E-07   -0.11201E-05  4740   0.259E-02
   1 F= -.76008057E+03 E0= -.76008057E+03  d E =-.257204E-32
  in kB      38.12842    37.87090    37.95589    -0.05835     0.06522     0.04860
  largest force 155.7 meV/Å
point 11
DAV:  10    -0.760083258026E+03    0.58284E-06   -0.27239E-06  3705   0.147E-02
   1 F= -.76008326E+03 E0= -.76008326E+03  d E =-.435357E-30
  in kB      37.59980    37.62373    37.81717    -0.06895     0.09678    -0.05744
  largest force 138.5 meV/Å
point 12
DAV:   9    -0.760080508513E+03   -0.60486E-06   -0.11432E-05  4815   0.200E-02
   1 F= -.76008051E+03 E0= -.76008051E+03  d E =-.185686E-30
  in kB      37.99882    37.88986    38.00406     0.01874    -0.03706     0.01937
  largest force 25.2 meV/Å
point 13
DAV:   7    -0.760082579210E+03   -0.10699E-06   -0.15412E-05  5325   0.200E-02
   1 F= -.76008258E+03 E0= -.76008258E+03  d E =-.197585E-29
  in kB      37.88167    37.79116    38.03266    -0.03091    -0.00171    -0.00195
  largest force 24.8 meV/Å
point 14
DAV:   7    -0.760082165680E+03   -0.51376E-06   -0.73738E-06  4095   0.171E-02
   1 F= -.76008217E+03 E0= -.76008217E+03  d E =-.284484E-28
  in kB      37.87990    37.97263    38.00799    -0.01545     0.01571    -0.01266
  largest force 30.3 meV/Å
point 15
DAV:   7    -0.760081033775E+03   -0.60341E-06   -0.48906E-06  3615   0.150E-02
   1 F= -.76008103E+03 E0= -.76008103E+03  d E =-.194414E-27
  in kB      37.88928    38.01352    37.94954    -0.00320    -0.05599    -0.01030
  largest force 25.7 meV/Å
point 16
DAV:   7    -0.760081297283E+03   -0.14843E-05   -0.51586E-06  4020   0.160E-02
   1 F= -.76008130E+03 E0= -.76008130E+03  d E =-.537940E-27
  in kB      37.97285    37.84608    37.99065     0.04107    -0.10382     0.01602
  largest force 28.6 meV/Å
point 17
DAV:   8    -0.760081201219E+03    0.90900E-06   -0.67508E-06  4680   0.152E-02
   1 F= -.76008120E+03 E0= -.76008120E+03  d E =-.827327E-26
  in kB      38.01563    37.94174    38.15324    -0.00216    -0.04662    -0.02281
  largest force 53.0 meV/Å
point 18
DAV:   7    -0.760082383523E+03   -0.11597E-05   -0.59250E-06  4320   0.198E-02
   1 F= -.76008238E+03 E0= -.76008238E+03  d E =-.422043E-25
  in kB      37.94864    38.02782    38.08239    -0.02737     0.00650    -0.00944
  largest force 24.1 meV/Å
point 19
DAV:   6    -0.760082030605E+03    0.24902E-06   -0.19102E-05  5670   0.261E-02
   1 F= -.76008203E+03 E0= -.76008203E+03  d E =-.274039E-24
  in kB      37.89207    38.04774    38.06417    -0.04974     0.03055    -0.01749
  largest force 29.7 meV/Å
point 20
DAV:   7    -0.760080934857E+03   -0.99145E-06   -0.66967E-06  4260   0.147E-02
   1 F= -.76008093E+03 E0= -.76008093E+03  d E =-.210889E-24
  in kB      37.88934    37.91351    37.90041     0.01744    -0.06624    -0.00379
  largest force 33.2 meV/Å
point 21
DAV:   7    -0.760080848180E+03    0.34165E-06   -0.78384E-06  4680   0.207E-02
   1 F= -.76008085E+03 E0= -.76008085E+03  d E =-.347486E-24
  in kB      37.93008    37.97805    37.94418    -0.01857    -0.02571     0.01249
  largest force 19.3 meV/Å
```

The last point's cell, positions and forces are:

```
  volume of cell :      924.59
      direct lattice vectors                 reciprocal lattice vectors
     8.194375547  0.006246497 -0.008843334     0.122001035 -0.003572846 -0.033926108
     0.239331794  8.431965200 -0.027335578    -0.000090409  0.118598874 -0.000002109
     3.720173703  0.003073767 13.377722515     0.000080464  0.000239979  0.074728708

 POSITION                                       TOTAL-FORCE (eV/Angst)
 -----------------------------------------------------------------------------------
      6.26732      4.08046      4.17458        -0.004701     -0.000283     -0.002616
     10.45231      4.35519      9.04648         0.006628      0.001573     -0.000501
      3.52851      3.57713      1.46697         0.004230     -0.000158     -0.007220
      8.51425      6.02881      4.32808         0.003648      0.006371     -0.000261
      4.66595      4.71603     10.41903        -0.007854     -0.008456     -0.007203
      5.93432      3.96331      0.07976        -0.001820     -0.000827     -0.001393
      4.23666      2.40650      9.04965        -0.000965      0.000402     -0.004485
      4.58409      6.90134     12.85357         0.001773     -0.001986     -0.001370
      8.48317      3.64600      6.13775         0.001069     -0.003606      0.006429
      4.55376      4.73034      7.60668        -0.005282     -0.003179      0.018324
      4.46517      1.14518     12.04797        -0.003214     -0.002047      0.002902
      8.95832      3.30018      3.11309         0.002030      0.000604     -0.002347
      3.25793      1.36832      4.60367        -0.002425      0.007222      0.002199
      7.89447      8.24534      7.30888         0.004528     -0.005339      0.002681
     10.32921      0.13371     13.17571        -0.002500      0.000001     -0.000622
      5.49210      0.19317      4.35876         0.001533     -0.001566     -0.002957
     10.01525      8.20047      9.35690         0.004914      0.003722      0.003165
      0.66751      0.55944      1.39328         0.000635      0.000417     -0.002448
      7.38178      1.52650      9.76296        -0.002565     -0.003893     -0.003705
      7.23660      3.63037     12.03452         0.001796      0.002737      0.004414
      3.61642      7.27390      4.62950        -0.002967     -0.007056      0.004343
      7.38163      6.97063     10.10516         0.003076      0.005736     -0.006336
      4.02865      5.94257      0.02628        -0.001112     -0.006378      0.000823
      3.79895      0.11445      2.50715        -0.000263     -0.000043     -0.001559
      2.33129      1.87409      2.39567        -0.000218      0.000637      0.000107
      5.69802      2.52117     10.80614         0.002041      0.000347      0.000739
      6.20696      5.82028     11.64434         0.001293      0.000656      0.000022
      3.98302      0.12228      4.04548         0.004699      0.001657     -0.003455
      3.83597      0.07101     13.22488         0.002576      0.003593      0.006007
      4.25337      4.25263      0.06938        -0.006989      0.001936      0.001399
      3.92611      4.07838      9.03173         0.006032      0.009592     -0.005208
      8.19446      8.32538      9.13355        -0.007413     -0.003738      0.002248
      8.07937      4.24289      4.43118         0.000748     -0.002578     -0.005544
      2.07332      1.79711      7.21971         0.002313      0.000079      0.000493
     10.17759      6.11884     11.47094        -0.000401      0.000911      0.000291
      2.13985      6.40652      2.10750         0.000758      0.001081      0.001054
     10.18134      6.32107      6.86562        -0.002417      0.001608      0.000253
     10.01104      2.24320     11.11208        -0.001952     -0.000130      0.000509
      3.53689      4.18540      4.46053        -0.001074      0.000820     -0.002361
      7.59360      4.32659      8.92819        -0.000085      0.000650      0.000233
      0.65303      3.72568      0.17201        -0.000417     -0.001775     -0.001224
      6.05922      6.48085      6.13266        -0.000145      0.000308      0.003111
      6.14691      1.99310      2.11279        -0.000816      0.000431     -0.000540
      5.86004      2.07512      6.57780        -0.000108      0.000172      0.000554
      6.26818      6.51117      2.02697        -0.000914     -0.001422     -0.000353
      8.47531      0.40669      4.41996         0.000873      0.000236      0.000352
      4.62824      7.92067      9.54449         0.001507      0.001657     -0.000402
      7.34427      0.41379     12.94871        -0.000086     -0.000699      0.001460
 -----------------------------------------------------------------------------------
    total drift:                               -0.011038      0.003060      0.002892
```

The levels, in eV, are:

```
on the mesh  k = 0.0000 0.0000 0.0000  highest filled 2.5712  lowest empty 6.8212
on the mesh  k = 0.0000 0.0000 0.5000  highest filled 2.5709  lowest empty 6.8170
at an edge   k = 0.0000 0.0000 0.0000  highest filled 2.5716  lowest empty 6.8211
at an edge   k = 0.0000 0.0000 0.5000  highest filled 2.5713  lowest empty 6.8169
```

The gap is 6.8169 − 2.5716 = 4.2453 eV.

Together, the points are:

| pressure (GPa) | volume (Å³/atom) | energy (meV/atom) | a, b, c (Å) | space group | gap (eV) | As–O (Å) | Cs–O (Å) | Na–O (Å) | Nb–O (Å) | P–O (Å) | V–O (Å) |
| --- | --- | --- | --- | --- | --- | --- | --- | --- | --- | --- | --- |
| 0.000 | 21.030 | 0.00 | 8.4335, 8.7125, 14.2705 | P1 | 4.133 | 1.7026 | 3.1745 | 2.3773 | 1.8538 | 1.5526 | 1.7183 |
| 0.753 | 20.619 | 0.94 | 8.3808, 8.6462, 14.1859 | P1 | 4.161 | 1.7007 | 3.1520 | 2.3621 | 1.8518 | 1.5511 | 1.7165 |
| 2.006 | 20.032 | 5.95 | 8.3033, 8.5511, 14.0633 | P1 | 4.197 | 1.6978 | 3.1195 | 2.3399 | 1.8485 | 1.5487 | 1.7138 |
| 3.998 | 19.262 | 20.20 | 8.1944, 8.4354, 13.8854 | P1 | 4.245 | 1.6939 | 3.0762 | 2.3098 | 1.8439 | 1.5452 | 1.7101 |

By 4.00 GPa the crystal's lengths have changed by -2.88% on average, and its mean bond lengths by -0.52% for As–O, -3.10% for Cs–O, -2.84% for Na–O, -0.53% for Nb–O, -0.47% for P–O and -0.48% for V–O. The columns of bonds follow the same pairs of atoms at every pressure, those that at rest are within 1.2 times an atom's nearest distance and under 1 Å longer than the sum of the covalent radii, or else under 1.1 times that sum, counting only a cation's distances to anions.

The Birch–Murnaghan equation of third order is P = (3K/2)(x⁷ − x⁵)[1 + (3/4)(K′ − 4)(x² − 1)], with x = (V₀/V)^(1/3). With V₀ held at 21.030 Å³/atom, a fit to 4 points gives K = 36.4 ± 0.1 GPa and K′ = 5.09 ± 0.07, where the error bars are the standard errors of the fit. It returns the pressures 0.000 0.755 2.004 3.998 GPa, and misses none by more than 0.002. A single crystal under pressure has the same stress everywhere, so K should equal Reuss's bound from the elastic tensor, which is 36.0 GPa.

The parabola through the three points nearest to zero pressure gives the gap a slope of +40.5 ± 4.2 meV/GPa. Against the logarithm of the volume the slope, which is the gap's deformation potential, is -1.49 ± 0.11 eV. The error bar is the largest change as further points join the fit.

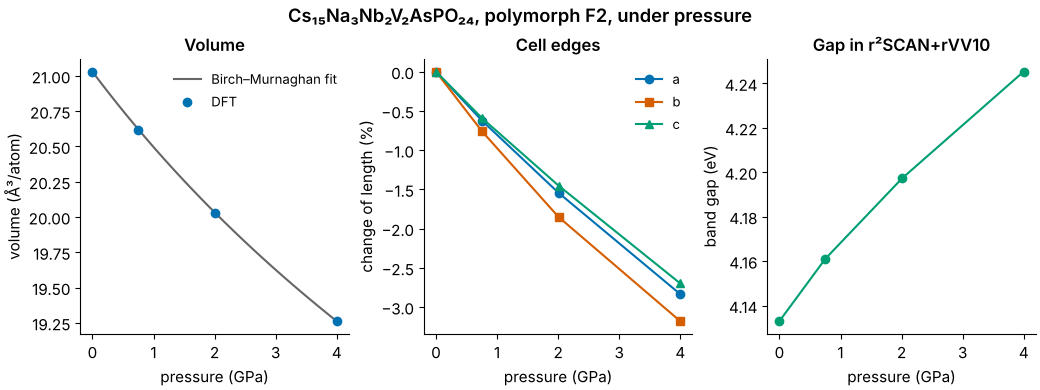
The volume of polymorph F2 against pressure (left), and the change in its cell's edges (middle) and its gap in DFT (right). That is the conventional P1 cell of these runs, whose a, b and c at rest are 8.43, 8.71 and 14.27 Å. At 4.00 GPa the volume is 8.4% smaller than at rest.

### As a strained film

The (0 0 1) planes are the lattice's most widely spaced, with the normal (0.00, 0.00, 1.00), and are the one orientation tried for a film. That plane is stretched or squeezed equally in all directions, as a substrate would hold it, with a positive misfit for a stretch, while the atoms, the thickness and the tilt of the cell's third axis relax. The cell is bulk crystal, with no surface or interface.

At a misfit of -2.0% the points were:

```
point 1
DAV:  14    -0.760576388028E+03    0.23015E-06   -0.10791E-06  3120   0.748E-03
   1 F= -.76057639E+03 E0= -.76057639E+03  d E =-.158159E-24
  in kB      38.64039    36.42014    18.68545    -1.31135    -0.31277    -0.51908
  largest force 1305.2 meV/Å
point 2
DAV:  12    -0.760888290158E+03   -0.13583E-05   -0.12425E-05  4800   0.205E-02
   1 F= -.76088829E+03 E0= -.76088829E+03  d E =-.378632E-15
  in kB      17.25548    14.88082     5.34522    -0.26925    -0.22797     0.03169
  largest force 228.2 meV/Å
point 3
DAV:  15    -0.760931884435E+03   -0.48542E-06   -0.21391E-06  3345   0.106E-02
   1 F= -.76093188E+03 E0= -.76093188E+03  d E =-.114414E-16
  in kB       9.85815     7.23307    -0.28720     0.05278    -0.18041     0.31667
  largest force 61.3 meV/Å
point 4
DAV:  12    -0.760916163059E+03    0.14131E-05   -0.60295E-06  4125   0.275E-02
   1 F= -.76091616E+03 E0= -.76091616E+03  d E =-.963335E-51
  in kB       7.03744     3.30306    -3.65974     0.36033    -0.17426    -0.20292
  largest force 178.9 meV/Å
point 5
DAV:  13    -0.760936570752E+03    0.44845E-06   -0.16762E-06  3300   0.966E-03
   1 F= -.76093657E+03 E0= -.76093657E+03  d E =-.168106E-13
  in kB       9.26801     6.39635    -1.13766     0.09266    -0.13314     0.08004
  largest force 20.6 meV/Å
point 6
DAV:  12    -0.760938615183E+03    0.85969E-07   -0.21521E-06  3135   0.150E-02
   1 F= -.76093862E+03 E0= -.76093862E+03  d E =-.111752E-10
  in kB       8.59376     5.35558    -2.08016     0.15015    -0.16171     0.12433
  largest force 23.8 meV/Å
point 7
DAV:  10    -0.760936162391E+03    0.14390E-05   -0.42923E-06  4155   0.149E-02
   1 F= -.76093616E+03 E0= -.76093616E+03  d E =-.248349E-49
  in kB       7.97606     4.70976    -2.67706     0.15607     0.00964    -0.07693
  largest force 77.3 meV/Å
point 8
DAV:  10    -0.760939522213E+03   -0.11644E-06   -0.47672E-06  4140   0.937E-03
   1 F= -.76093952E+03 E0= -.76093952E+03  d E =-.108459E-53
  in kB       8.61219     5.39100    -2.02559     0.13310    -0.04483    -0.03932
  largest force 10.7 meV/Å
point 9
DAV:   9    -0.760938779218E+03    0.30324E-06   -0.27615E-06  3450   0.107E-02
   1 F= -.76093878E+03 E0= -.76093878E+03  d E =-.148262E-51
  in kB       8.67660     5.48378    -1.84858     0.11443    -0.03446     0.00689
  largest force 24.6 meV/Å
point 10
DAV:   9    -0.760939573311E+03   -0.24236E-07   -0.20529E-06  3285   0.104E-02
   1 F= -.76093957E+03 E0= -.76093957E+03  d E =-.511860E-53
  in kB       8.72308     5.48716    -1.85663     0.12540    -0.05892     0.00455
  largest force 6.5 meV/Å
```

The last point's cell, positions and forces are:

```
  volume of cell :      994.18
      direct lattice vectors                 reciprocal lattice vectors
     8.264840131 -0.000778058  0.014922643     0.121052925 -0.003376004 -0.032547901
     0.233742093  8.534999700 -0.015946680     0.000011288  0.117164044 -0.000143046
     3.791734604  0.016850081 14.100561678    -0.000128098  0.000136077  0.070953444

 POSITION                                       TOTAL-FORCE (eV/Angst)
 -----------------------------------------------------------------------------------
      6.33746      4.10969      4.42803        -0.000161      0.001142      0.000868
     10.60326      4.42769      9.59082        -0.000914      0.002602      0.000978
      3.54464      3.59648      1.48395         0.001189     -0.001579      0.000469
      8.59622      6.06873      4.52069         0.001373     -0.000534     -0.000098
      4.73913      4.76391     10.99335         0.000512     -0.002453      0.002537
      5.94479      3.96218      0.06070         0.000493      0.000627     -0.000807
      4.33308      2.49221      9.53430        -0.001090     -0.000991     -0.002121
      4.68668      7.04646     13.55799        -0.002032      0.001217     -0.000411
      8.57330      3.71456      6.39401         0.000675     -0.000335     -0.000485
      4.67528      4.88295      8.17881         0.000432      0.001953      0.001800
      4.53055      1.19423     12.74368        -0.001801     -0.001519     -0.000870
      9.02097      3.30479      3.35478        -0.001075     -0.000355     -0.000599
      3.24777      1.32828      4.90648         0.000214      0.001675      0.000480
      7.92921      8.26408      7.85764        -0.001490     -0.000291      0.000218
     10.47400      0.14137     13.91644        -0.000552      0.000821      0.001688
      5.52545      0.23415      4.60189         0.000933      0.000172      0.000223
     10.12732      8.30699      9.84681        -0.000085      0.000085     -0.001354
      0.68551      0.58274      1.38004         0.001167     -0.000713      0.000356
      7.50089      1.53160     10.28580         0.001097      0.000591     -0.000773
      7.29448      3.67423     12.76006         0.000715      0.001071     -0.000824
      3.68018      7.33161      4.81684        -0.000529      0.000275      0.000606
      7.52052      7.07761     10.71968         0.000551      0.002414      0.001444
      4.04545      5.97062      0.04494        -0.000833      0.000034      0.002914
      3.82405      0.17707      2.74063         0.000315     -0.000233     -0.000226
      2.31675      1.89123      2.50862         0.000370      0.000216      0.000489
      5.79593      2.55244     11.39542        -0.000251     -0.000694     -0.000521
      6.30372      5.89376     12.29141        -0.001598      0.000612      0.000903
      4.01306      0.12998      4.28590         0.000239      0.000940     -0.001183
      3.91619      0.10595     13.92857         0.000243     -0.004155     -0.002442
      4.26344      4.27364      0.07274        -0.001657     -0.005440     -0.003164
      4.01591      4.16839      9.56876         0.002388     -0.000091      0.000230
      8.29511      8.41277      9.67701        -0.000829      0.001209     -0.000014
      8.15556      4.28167      4.66894         0.000571     -0.001241      0.003089
     10.35766      1.88816      7.66108         0.000120      0.000749     -0.000087
     10.29529      6.21054     12.12810        -0.001254      0.001439      0.000227
      2.15913      6.52997      2.19301        -0.000584     -0.000087      0.000598
     10.30577      6.35769      7.23849        -0.000150      0.000033     -0.000415
     10.13073      2.26716     11.72988         0.000784     -0.000386     -0.000442
      3.56231      4.19739      4.57730        -0.000028     -0.000028     -0.000594
      7.68611      4.41201      9.42544        -0.000142      0.001681     -0.000001
      0.65404      3.75380      0.20031         0.000468     -0.000315      0.000015
      6.10162      6.55496      6.42713        -0.000534     -0.000465     -0.000995
      6.21079      2.02637      2.23829         0.000204      0.001222      0.000665
      5.93426      2.11594      6.95335         0.001243      0.001018      0.000421
      6.25450      6.60001      2.16653         0.000419     -0.000507     -0.000621
      8.56204      0.38059      4.70492         0.000592      0.000105      0.000036
      4.70534      8.06295     10.17209        -0.000033     -0.000929     -0.002050
      7.45056      0.42077     13.70880         0.000315     -0.000564     -0.000158
 -----------------------------------------------------------------------------------
    total drift:                                0.000930      0.003560     -0.008737
```

The levels, in eV, are:

```
on the mesh  k = 0.0000 0.0000 0.0000  highest filled 2.1748  lowest empty 6.2989
on the mesh  k = 0.0000 0.0000 0.5000  highest filled 2.1743  lowest empty 6.2943
at an edge   k = 0.0000 0.0000 0.0000  highest filled 2.1747  lowest empty 6.2992
at an edge   k = 0.0000 0.0000 0.5000  highest filled 2.1742  lowest empty 6.2946
```

The gap is 6.2943 − 2.1748 = 4.1195 eV.

At a misfit of +2.0% the points were:

```
point 1
DAV:  14    -0.760628332076E+03   -0.13113E-06   -0.20401E-06  3285   0.143E-02
   1 F= -.76062833E+03 E0= -.76062833E+03  d E =-.720168E-14
  in kB     -34.50138   -32.90628   -18.61701     0.84992     0.22897     0.41225
  largest force 1082.9 meV/Å
point 2
DAV:  15    -0.760911390411E+03    0.54784E-06   -0.11984E-06  3015   0.106E-02
   1 F= -.76091139E+03 E0= -.76091139E+03  d E =-.206471E-16
  in kB     -15.55388   -14.04412    -7.01219     0.07619     0.16394    -0.07014
  largest force 86.2 meV/Å
point 3
DAV:  12    -0.760944809134E+03    0.19251E-05   -0.30002E-06  3375   0.119E-02
   1 F= -.76094481E+03 E0= -.76094481E+03  d E =-.531716E-18
  in kB     -11.30636    -9.35798    -2.02571    -0.17660    -0.01284    -0.06336
  largest force 23.7 meV/Å
point 4
DAV:  10    -0.760947450885E+03    0.70813E-06   -0.17816E-05  5835   0.311E-02
   1 F= -.76094745E+03 E0= -.76094745E+03  d E =-.277313E-21
  in kB     -10.54804    -8.73943    -1.73446    -0.21774    -0.06341     0.03248
  largest force 48.2 meV/Å
point 5
DAV:   9    -0.760948051881E+03    0.54234E-06   -0.38076E-06  3585   0.122E-02
   1 F= -.76094805E+03 E0= -.76094805E+03  d E =-.211817E-20
  in kB     -10.50577    -8.77743    -1.80321    -0.19961    -0.03175     0.01562
  largest force 19.3 meV/Å
point 6
DAV:   7    -0.760948137209E+03    0.80944E-06   -0.63798E-06  4230   0.147E-02
   1 F= -.76094814E+03 E0= -.76094814E+03  d E =-.148749E-20
  in kB     -10.54894    -8.85649    -1.74792    -0.19067    -0.03621     0.01904
  largest force 10.4 meV/Å
point 7
DAV:   7    -0.760948130688E+03    0.28569E-07   -0.39848E-06  3615   0.115E-02
   1 F= -.76094813E+03 E0= -.76094813E+03  d E =-.281278E-20
  in kB     -10.53943    -8.77122    -1.80025    -0.20296    -0.04629    -0.00523
  largest force 3.6 meV/Å
```

The last point's cell, positions and forces are:

```
  volume of cell :     1027.00
      direct lattice vectors                 reciprocal lattice vectors
     8.602178803 -0.000812907 -0.013727647     0.116195532 -0.003128570 -0.033706504
     0.243284511  8.883370307  0.014131572     0.000009734  0.112570522 -0.000566312
     3.898635396  0.067242780 13.433420673     0.000118730 -0.000121618  0.074407354

 POSITION                                       TOTAL-FORCE (eV/Angst)
 -----------------------------------------------------------------------------------
      6.66109      4.29198      4.18385        -0.000213      0.000040     -0.000183
     11.05159      4.62646      9.18424        -0.000952      0.000748      0.001746
      3.69110      3.76079      1.45664        -0.000221     -0.000588      0.000393
      8.89970      6.27613      4.23037         0.000283      0.000791     -0.000964
      4.94436      4.96932     10.43857        -0.000409      0.000180     -0.001313
      6.10282      4.13916      0.02765         0.000235      0.000407      0.000243
      4.40163      2.64894      9.08638        -0.000153     -0.000423      0.001908
      4.91896      7.53486     12.85227         0.000420     -0.001911      0.000756
      8.85642      4.02011      6.22133         0.000073      0.000200     -0.000025
      4.69692      4.97880      7.62170        -0.001135     -0.000848      0.000777
      4.64304      1.36958     12.16808        -0.000608     -0.000390     -0.000985
      9.42395      3.41867      3.27031         0.001135     -0.001158     -0.000814
      3.42443      1.37525      4.68376        -0.000575      0.000576     -0.000710
      8.29619      8.70724      7.33575         0.000588      0.000036      0.000329
     10.96738      0.17259     13.28074        -0.001858      0.000100      0.000070
      5.69559      0.24430      4.41183        -0.001169     -0.000342     -0.000302
     10.39608      8.68878      9.44052         0.000259      0.000289      0.000562
      0.76183      0.57939      1.42269         0.000633      0.000670     -0.000424
      7.69493      1.55083      9.75804        -0.000101      0.000788      0.000648
      7.53608      3.88336     12.08565         0.000116     -0.000164     -0.000042
      3.85124      7.70997      4.66809        -0.000455      0.000149     -0.000418
      7.69780      7.42619     10.08087        -0.000533     -0.001794      0.000715
      4.19542      6.14908      0.01133        -0.000128      0.000950     -0.000134
      3.99361      0.18958      2.54479        -0.000069     -0.000020      0.000246
      2.44980      1.97356      2.48269         0.001053     -0.001789      0.000405
      5.98688      2.69188     10.82721        -0.001070     -0.000257     -0.000537
      6.48940      6.19439     11.65988        -0.000062      0.000598      0.000146
      4.18076      0.15311      4.09180         0.001407     -0.001079      0.000024
      4.07751      0.20138     13.30228         0.001977      0.002587      0.001656
      4.41465      4.44523      0.04872         0.001537     -0.000292     -0.003242
      4.12249      4.33740      9.08489         0.001197     -0.000551     -0.002209
      8.56598      8.79999      9.16842         0.000727      0.001367      0.000031
      8.48051      4.48457      4.46230        -0.001081      0.000254      0.000469
     10.69643      2.04134      7.23831         0.000713      0.000626     -0.000124
     10.73963      6.52552     11.58272        -0.000678      0.000317      0.000347
      2.31239      6.81948      2.13341        -0.000736      0.001474     -0.001069
     10.68780      6.64922      6.90125         0.000010     -0.000439      0.000099
     10.48704      2.34642     11.17763        -0.000528      0.000399     -0.000261
      3.80806      4.34585      4.44929        -0.000609     -0.000539      0.000347
      8.04750      4.60121      9.08054         0.000396      0.000006      0.001689
      0.69925      3.88582      0.24602        -0.000657     -0.000330      0.001861
      6.35702      6.83126      6.19969         0.000388      0.000103      0.000338
      6.40271      2.11368      2.11759         0.000101      0.000266     -0.000109
      6.19403      2.23089      6.64934        -0.000988     -0.000139     -0.000662
      6.44376      6.88345      2.10723         0.000856     -0.000785     -0.001148
      8.83867      0.33389      4.40905         0.000745     -0.000462     -0.001385
      4.80504      8.54148      9.72092        -0.000239      0.000167      0.001125
      7.68323      0.38376     12.98334         0.000378      0.000212      0.000130
 -----------------------------------------------------------------------------------
    total drift:                               -0.000960      0.000529      0.002059
```

The levels, in eV, are:

```
on the mesh  k = 0.0000 0.0000 0.0000  highest filled 1.9542  lowest empty 6.0820
at an edge   k = 0.0000 0.0000 0.0000  highest filled 1.9539  lowest empty 6.0819
at an edge   k = 0.0000 0.0000 0.5000  highest filled 1.9529  lowest empty 6.0863
```

The gap is 6.0819 − 1.9542 = 4.1277 eV.

The stress that the unstrained cell keeps does work on any strain, which would favour one sign. So the strain energy is the energy less V₀ σ₀:ε, where ε is the whole strain of the relaxed cell. Together, the points are:

| misfit (%) | energy (meV/atom) | strain energy (meV/atom) | from the elastic tensor (meV/atom) | mean tension in the plane (GPa) | strain along the normal (%) | space group | gap (eV) |
| --- | --- | --- | --- | --- | --- | --- | --- |
| -2.0 | 2.31 | 2.34 | 2.21 | -0.901 | 2.55 | P1 | 4.120 |
| 0.0 | 0.00 | 0.00 | 0.00 | 0.000 | 0.00 | P1 | 4.133 |
| 2.0 | 2.13 | 2.11 | 2.21 | 0.781 | -2.21 | P1 | 4.128 |

The elastic tensor gives this plane a biaxial modulus M of 42.0 GPa, an energy of M e² per volume, and a strain along the normal of -1.19 e. The strain energies depart from that as the response stops being linear.

A strain can split a band edge or change which band it is, so the gap's slope is given for each side, from the unstrained point and the nearest other. For each 1% by which the misfit rises it is +7 meV when squeezed and -3 meV when stretched.

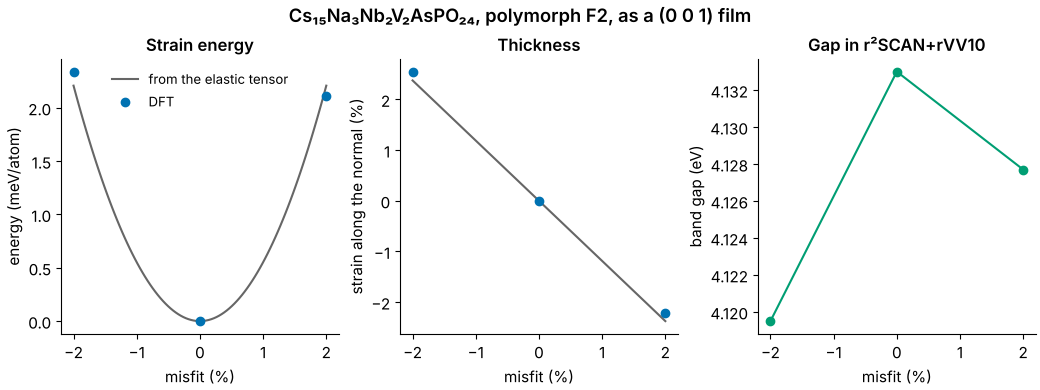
The strain energy of polymorph F2 when its (0 0 1) plane is stretched or squeezed equally in all directions (left), and its strain along the normal (middle) and its gap in DFT (right). The grey lines are what the elastic tensor predicts.

### How far to trust it

The error bars are those of the fits, and leave out the functional's error and the effect of temperature. These runs follow this polymorph alone, in its own cell and symmetry, so they would miss most transitions. These gaps are those of r²SCAN+rVV10, which are usually too small, so their changes mean more than their sizes.

## Ideal strength of Cs15Na3Nb2V2AsPO24, polymorph F2

The ideal strength is the highest stress that a perfect crystal bears before it gives way. A real one fails at its flaws far sooner, but the ideal strength sets the limit, and shows which bonds go first and whether shear or tension is the easier way to fail.

This polymorph has several orderings, and the values are for one of them: F2-5, 48 atoms in P1, standing for 44% of the weight at 300 K.

The settings and the unstrained structure are those of the elastic constants: VASP with plane waves up to 600 eV and r²SCAN+rVV10, in a cell of 48 atoms with a 2×2×2 k-mesh. There is no spin polarisation or spin–orbit coupling. A load is applied in steps, each to the last one's relaxed cell. One strain is imposed, and the other five and the atoms relax until those stresses match the unstrained cell's, to forces under 10 meV/Å, or 20 after eight points. A relaxation starts from a guess in the open learned potential PET-OMat, where that stays near the start. That guess could break a bond too soon, so where the stress falls by over 3% straight after its highest, the step is done again without it. A load ends once its stress has fallen by about 2% from its highest, or after twelve steps, or at a step that doesn't settle. So only the first peak is found, which may be a slip or a change of structure rather than a fracture. The first pull is across the most widely spaced planes. The shear slides the most widely spaced planes along their shortest repeat, in one sense only. The cell keeps whatever symmetry the load leaves it, so a weaker way of failing that breaks that symmetry, or needs a larger cell, would be missed. The numbers of k-points and of points in the Fourier grids stay as they were, so along a stretch the k-mesh gets finer and the grids coarser.

For each point the listings have VASP's last cycle, its energy in eV and its stress, and then the largest force. The stress is in kbar, in the order xx, yy, zz, xy, yz, zx, and is positive in compression. In the tables it is multiplied by −0.1 and resolved on the load. It is the true stress, and the strain is the engineering one. Normal stresses first have the finite basis's offset taken off, which is 0.185 GPa, with tension positive, times the unstrained volume over the cell's own. The unstrained cell keeps a stress of 0.004 0.001 -0.004 0.004 0.001 0.000 GPa, with tension positive and in the order xx, yy, zz, yz, xz, xy. Indices are the conventional cell's, and Cartesian directions refer to the frame that has x along a and y in the plane of a and b. The unstrained cell's last point was:

```
DAV:  14    -0.761050569552E+03   -0.13570E-08   -0.12829E-08  2280   0.101E-03
   1 F= -.76105057E+03 E0= -.76105057E+03  d E =-.450901E-34
  in kB      -1.89228    -1.85957    -1.81372    -0.00012    -0.03959    -0.00552
```

Gaps are followed on the k-mesh alone, whose points are in the calculated cell's reciprocal vectors, so the true one may be smaller.

The levels, in eV, are:

```
on the mesh  k = 0.0000 0.0000 0.0000  highest filled 2.0621  lowest empty 6.1990
on the mesh  k = 0.0000 0.0000 0.5000  highest filled 2.0613  lowest empty 6.1951
```

The gap is 6.1951 − 2.0621 = 4.1330 eV.

### The pull across (0 0 1)

In Cartesian axes the pull is along (0.00, 0.00, 1.00). Each step adds a strain of 4% to the last cell.

Step 1:

```
point 1
DAV:  11    -0.760448899844E+03    0.63184E-06   -0.11995E-05  5430   0.155E-02
   1 F= -.76044890E+03 E0= -.76044890E+03  d E =-.467165E-44
  in kB     -16.93462   -19.60203   -47.41446    -1.19927     0.33331    -0.60687
  largest force 1899.8 meV/Å
point 2
DAV:  13    -0.760899508071E+03    0.22892E-05   -0.97143E-06  4545   0.173E-02
   1 F= -.76089951E+03 E0= -.76089951E+03  d E =-.811128E-12
  in kB      -4.35432    -5.40549   -14.96413    -0.07077    -0.10225     0.42922
  largest force 355.2 meV/Å
point 3
DAV:  12    -0.760928441851E+03    0.21443E-05   -0.28825E-06  3435   0.132E-02
   1 F= -.76092844E+03 E0= -.76092844E+03  d E =-.811601E-22
  in kB      -1.91308    -1.98527   -11.40593     0.01320    -0.08961     0.14797
  largest force 153.8 meV/Å
point 4
DAV:  10    -0.760929433641E+03    0.66688E-07   -0.15466E-05  5625   0.200E-02
   1 F= -.76092943E+03 E0= -.76092943E+03  d E =-.210103E-21
  in kB      -1.38028    -1.31693   -10.94007    -0.03303    -0.15118     0.08834
  largest force 76.1 meV/Å
point 5
DAV:  10    -0.760930999258E+03    0.19272E-05   -0.11143E-05  4710   0.222E-02
   1 F= -.76093100E+03 E0= -.76093100E+03  d E =-.770436E-18
  in kB      -1.62342    -1.63290   -10.71512     0.03120    -0.01526    -0.20529
  largest force 109.8 meV/Å
point 6
DAV:   9    -0.760933150811E+03   -0.96677E-06   -0.15005E-05  4815   0.173E-02
   1 F= -.76093315E+03 E0= -.76093315E+03  d E =-.526086E-17
  in kB      -2.20966    -2.46747   -11.16708     0.00812    -0.04553     0.12329
  largest force 54.9 meV/Å
point 7
DAV:   9    -0.760934317768E+03   -0.96570E-06   -0.13094E-05  5295   0.214E-02
   1 F= -.76093432E+03 E0= -.76093432E+03  d E =-.155230E-17
  in kB      -1.87860    -1.85686   -10.91749    -0.03550     0.00325     0.02035
  largest force 40.5 meV/Å
point 8
DAV:   9    -0.760934680394E+03   -0.82500E-06   -0.34071E-06  3585   0.108E-02
   1 F= -.76093468E+03 E0= -.76093468E+03  d E =-.472656E-17
  in kB      -1.80211    -1.85964   -10.76855     0.01443    -0.07791    -0.01514
  largest force 30.2 meV/Å
point 9
DAV:   8    -0.760934961729E+03    0.80342E-06   -0.54010E-06  4230   0.243E-02
   1 F= -.76093496E+03 E0= -.76093496E+03  d E =-.770383E-17
  in kB      -1.88971    -1.92063   -10.73549    -0.00152    -0.05396    -0.00339
  largest force 30.9 meV/Å
point 10
DAV:  10    -0.760935371712E+03    0.13223E-05   -0.12724E-05  4605   0.184E-02
   1 F= -.76093537E+03 E0= -.76093537E+03  d E =-.198411E-17
  in kB      -2.04512    -2.04534   -10.56532    -0.00603    -0.00462     0.03311
  largest force 57.5 meV/Å
point 11
DAV:   7    -0.760935932645E+03   -0.87466E-06   -0.12276E-05  5235   0.293E-02
   1 F= -.76093593E+03 E0= -.76093593E+03  d E =-.240927E-16
  in kB      -1.97966    -1.87362   -10.39606     0.00242    -0.01826     0.00321
  largest force 18.1 meV/Å
point 12
DAV:  12    -0.760938144700E+03    0.10120E-05   -0.27589E-06  3735   0.164E-02
   1 F= -.76093814E+03 E0= -.76093814E+03  d E =-.145061E-17
  in kB      -1.91895    -1.74841    -9.58088     0.22493    -0.22638     0.05180
  largest force 127.7 meV/Å
point 13
DAV:  11    -0.760943286224E+03   -0.28407E-06   -0.14062E-05  4620   0.171E-02
   1 F= -.76094329E+03 E0= -.76094329E+03  d E =-.139725E-20
  in kB      -2.03083    -1.87594    -9.17022     0.33178    -0.26123    -0.04563
  largest force 224.1 meV/Å
point 14
DAV:  12    -0.760953315520E+03    0.56743E-06   -0.93189E-06  4815   0.161E-02
   1 F= -.76095332E+03 E0= -.76095332E+03  d E =-.899928E-23
  in kB      -2.12154    -2.27222    -8.41014     0.13667    -0.10962    -0.34778
  largest force 199.6 meV/Å
point 15
DAV:  11    -0.760950332043E+03   -0.10270E-06   -0.10921E-05  4725   0.123E-02
   1 F= -.76095033E+03 E0= -.76095033E+03  d E =-.353971E-33
  in kB      -2.85647    -3.18651    -9.37874     0.49485    -0.10613    -0.03068
  largest force 801.7 meV/Å
point 16
DAV:  11    -0.760960801003E+03    0.10618E-05   -0.20612E-05  4950   0.200E-02
   1 F= -.76096080E+03 E0= -.76096080E+03  d E =-.140296E-20
  in kB      -2.07128    -1.97732    -8.09387    -0.11457     0.05795     0.15600
  largest force 96.4 meV/Å
point 17
DAV:  11    -0.760967172752E+03   -0.11832E-06   -0.31171E-06  4110   0.913E-03
   1 F= -.76096717E+03 E0= -.76096717E+03  d E =-.159975E-23
  in kB      -1.85431    -2.43440    -7.62867    -0.07127    -0.01646     0.22288
  largest force 147.1 meV/Å
point 18
DAV:  11    -0.760973129686E+03   -0.45843E-06   -0.11192E-05  4710   0.164E-02
   1 F= -.76097313E+03 E0= -.76097313E+03  d E =-.236846E-26
  in kB      -2.00151    -2.08071    -7.29727     0.13161    -0.04467    -0.00816
  largest force 150.5 meV/Å
```

The last point's cell, positions and forces are:

```
  volume of cell :     1016.80
      direct lattice vectors                 reciprocal lattice vectors
     8.375779466 -0.034059715  0.040542421     0.119537206 -0.002894781 -0.032456576
     0.202503502  8.492793064 -0.011648674     0.000479669  0.117735200 -0.000186915
     3.886043209  0.006888716 14.311639212    -0.000338238  0.000104029  0.069964990

 POSITION                                       TOTAL-FORCE (eV/Angst)
 -----------------------------------------------------------------------------------
      6.45564      4.01989      4.46071        -0.000776     -0.001324      0.004541
     10.80706      4.43479      9.77093        -0.008836     -0.001737     -0.005791
      3.53886      3.57627      1.44554         0.003176      0.011184      0.008153
      8.67365      6.02638      4.49230        -0.001779     -0.001854     -0.003125
      4.80002      4.72477     11.21830         0.003313     -0.005552     -0.004970
      5.95765      3.91191      0.04978         0.000438      0.001715     -0.001545
      4.40810      2.50360      9.68149        -0.001095      0.014169      0.003183
      4.74133      6.98678     13.74966        -0.005141      0.003374     -0.001709
      8.70000      3.73522      6.45099        -0.000006      0.000748      0.002623
      4.81461      4.94464      8.41471         0.004325      0.000644      0.000651
      4.62700      1.18112     12.93681         0.000586      0.001314     -0.004175
      9.17025      3.22286      3.43984        -0.004098      0.009138      0.001809
      3.41040      0.92580      5.59390         0.050949     -0.114242     -0.083611
      8.04375      8.11835      8.04673        -0.005464      0.008637      0.004327
     10.65507      0.09845     14.10526         0.003587     -0.003361     -0.002037
      5.65005      0.19139      4.65163        -0.039410      0.023442     -0.011195
     10.23113      8.24020     10.05636        -0.018357      0.006266      0.002877
      0.63963      0.55850      1.35967         0.007725      0.006600      0.008030
      7.64929      1.55103     10.38743        -0.005408     -0.006409     -0.009133
      7.40580      3.64752     12.93808        -0.007214     -0.002701     -0.018339
      3.92066      7.03884      4.73161         0.007201      0.041804     -0.020395
      7.60006      7.08481     10.96006         0.000056     -0.004548      0.008323
      4.07036      5.94892      0.02914        -0.002872      0.002133      0.002576
      3.67381      0.46369      3.09564         0.009569     -0.000686      0.150159
      2.20907      1.92860      2.28279        -0.000353     -0.052410     -0.002333
      5.90451      2.52716     11.54190        -0.002706     -0.004145     -0.003820
      6.38787      5.86354     12.48703         0.002071     -0.001288     -0.009250
      4.10990      0.03343      4.52951        -0.055186      0.055391     -0.038280
      3.98893      0.08564     14.10791         0.002216      0.002517      0.007706
      4.27875      4.24851      0.04462         0.017894     -0.000097      0.010391
      4.10673      4.18313      9.75423         0.006431     -0.001201      0.008681
      8.40100      8.35535      9.85683         0.021830     -0.005699     -0.003048
      8.27063      4.23634      4.71009         0.006087      0.002220     -0.004249
     10.42002      1.93919      7.92196         0.001658      0.004877      0.004222
     10.42073      6.16545     12.32531         0.001129     -0.001064     -0.000414
      2.22553      6.52291      2.24537        -0.003755      0.001214      0.000489
      2.17905      6.38524      7.24309         0.003260      0.002020      0.004939
     10.31355      2.23204     11.91030         0.008378      0.001422      0.005427
      3.63954      3.87255      4.56987        -0.003659     -0.005241     -0.002953
      7.83150      4.44929      9.57432         0.001312      0.000967     -0.002825
      0.58379      3.82586      0.12123        -0.005192      0.005040     -0.005609
      6.24347      6.44377      6.51558        -0.002268      0.001721      0.003659
      6.25566      1.95562      2.25095        -0.001859     -0.000185     -0.000828
      6.04221      2.04109      7.11865         0.007649      0.000629      0.006170
      6.23666      6.53123      2.30549         0.005073     -0.003855     -0.000420
      8.74477      0.38932      4.77548         0.001235      0.003261     -0.000181
      4.74090      7.99552     10.29696         0.000473      0.002394     -0.003805
      7.57782      0.39439     13.82325        -0.002188      0.002758     -0.004897
 -----------------------------------------------------------------------------------
    total drift:                                0.010497      0.001240     -0.016174
```

The levels, in eV, are:

```
on the mesh  k = 0.0000 0.0000 0.0000  highest filled 2.0297  lowest empty 6.1187
on the mesh  k = 0.0000 0.0000 0.5000  highest filled 2.0296  lowest empty 6.1147
```

The gap is 6.1147 − 2.0297 = 4.0850 eV.

The table follows the longest of each kind of bond that the unstrained crystal has, which are the contacts within 1.2 times an atom's nearest distance and under 1 Å longer than the sum of the covalent radii, or else under 1.1 times that sum, counting only a cation's distances to anions. Together, the steps are:

| strain (%) | stress (GPa) | energy (meV/atom) | volume (Å³/atom) | space group | gap on the mesh (eV) | longest As–O (Å) | longest Cs–O (Å) | longest Na–O (Å) | longest Nb–O (Å) | longest P–O (Å) | longest V–O (Å) |
| --- | --- | --- | --- | --- | --- | --- | --- | --- | --- | --- | --- |
| 0.00 | -0.004 | 0.00 | 21.030 | P1 | 4.133 | 1.709 | 3.609 | 2.530 | 1.863 | 1.558 | 1.723 |
| 4.00 | 0.546 | 1.61 | 21.183 | P1 | 4.085 | 1.708 | 3.675 | 3.662 | 1.864 | 1.559 | 1.726 |

At step 1 the atoms were still moving when the relaxation stopped, with a force of 150 meV/Å, so that row is no relaxed state. 

The crystal gave way or kept moving within the first step, so these steps don't measure its strength along this load.

### The shear on (0 0 −1) along [1 0 0]

In Cartesian axes the plane's normal is (0.00, 0.00, -1.00), and the side that it faces slides along (1.00, 0.00, 0.00). Each step adds a strain of 5.3% to the last cell.

Step 1:

```
point 1
DAV:  13    -0.760711769301E+03    0.63278E-06   -0.23577E-06  3480   0.193E-02
   1 F= -.76071177E+03 E0= -.76071177E+03  d E =-.311120E-45
  in kB       0.07897    -4.50035     0.60885    -0.22988     1.65637    20.24845
  largest force 1027.0 meV/Å
point 2
DAV:  13    -0.760877562244E+03    0.83539E-07   -0.82751E-06  4140   0.162E-02
   1 F= -.76087756E+03 E0= -.76087756E+03  d E =-.133340E-38
  in kB      -2.84561    -1.75727    -2.81451     0.18595     0.38939     9.66807
  largest force 220.7 meV/Å
point 3
DAV:  13    -0.760859619407E+03    0.24907E-06   -0.33789E-06  3615   0.132E-02
   1 F= -.76085962E+03 E0= -.76085962E+03  d E =-.264441E-34
  in kB      -1.75109    -1.42561    -1.20153    -0.28905    -0.37634     8.93628
  largest force 296.8 meV/Å
point 4
DAV:  13    -0.760887930008E+03   -0.66797E-07   -0.56827E-06  4200   0.122E-02
   1 F= -.76088793E+03 E0= -.76088793E+03  d E =-.615906E-36
  in kB      -1.66582    -1.35196    -1.56525     0.10593    -0.04157     9.68086
  largest force 68.0 meV/Å
point 5
DAV:  10    -0.760886971484E+03    0.10007E-05   -0.34164E-06  3450   0.176E-02
   1 F= -.76088697E+03 E0= -.76088697E+03  d E =-.158740E-35
  in kB      -1.91486    -1.90933    -2.12002    -0.13941    -0.25119     9.63685
  largest force 142.9 meV/Å
point 6
DAV:   9    -0.760889573270E+03    0.54988E-06   -0.18151E-05  5550   0.163E-02
   1 F= -.76088957E+03 E0= -.76088957E+03  d E =-.236564E-34
  in kB      -1.90408    -1.75305    -1.81373     0.02962    -0.02352     9.68278
  largest force 25.3 meV/Å
point 7
DAV:   9    -0.760889677136E+03    0.15936E-05   -0.61312E-06  4080   0.213E-02
   1 F= -.76088968E+03 E0= -.76088968E+03  d E =-.329468E-35
  in kB      -2.12045    -2.06205    -2.03234    -0.00500    -0.08258     9.60961
  largest force 45.1 meV/Å
point 8
DAV:   9    -0.760889980317E+03    0.26571E-06   -0.32104E-06  3720   0.101E-02
   1 F= -.76088998E+03 E0= -.76088998E+03  d E =-.241949E-34
  in kB      -1.96897    -1.91905    -1.93244     0.00081    -0.05904     9.57467
  largest force 17.6 meV/Å
point 9
DAV:   9    -0.760890021482E+03   -0.72090E-07   -0.17145E-06  3480   0.101E-02
   1 F= -.76089002E+03 E0= -.76089002E+03  d E =-.142527E-34
  in kB      -1.85213    -1.80401    -1.73408     0.00208    -0.05768     9.59952
  largest force 16.6 meV/Å
```

The last point's cell, positions and forces are:

```
  volume of cell :     1009.78
      direct lattice vectors                 reciprocal lattice vectors
     8.411418892 -0.020794459 -0.000505636     0.118877105 -0.002946462 -0.026895419
     0.217240728  8.758703279  0.000660320     0.000282213  0.114165181 -0.000380348
     3.101682341  0.037992457 13.705199057     0.000004372 -0.000005609  0.072964037

 POSITION                                       TOTAL-FORCE (eV/Angst)
 -----------------------------------------------------------------------------------
      6.23725      4.23882      4.17656        -0.008620      0.003345     -0.003424
     10.25547      4.51578      9.27691         0.003264     -0.001366      0.003700
      3.53141      3.65227      1.43243        -0.002151     -0.000755      0.000730
      8.53628      6.14568      4.32290         0.004967      0.010303     -0.004272
      4.20864      4.87380     10.72092         0.003486     -0.002650     -0.001186
      6.01945      4.10141      0.14292         0.005155      0.000030      0.001605
      3.84601      2.60438      9.23624         0.001832     -0.000946     -0.000928
      4.08565      7.38830     13.09274         0.000029     -0.002525     -0.001875
      8.31223      3.90428      6.30923        -0.000643      0.000460      0.012462
      4.20921      5.00064      7.90051        -0.000870      0.003096     -0.000543
      3.88281      1.34456     12.43550         0.001006      0.002741     -0.001757
      9.00529      3.29216      3.36556         0.008460     -0.009913     -0.010339
      3.15679      1.36023      4.76644        -0.000652     -0.000283     -0.000576
      7.67857      8.55435      7.53672        -0.001679      0.003861     -0.003317
      9.95304      0.13609     13.45073         0.000426      0.002563      0.002234
      5.41163      0.19196      4.52275        -0.001764      0.001261      0.000406
      9.68734      8.58133      9.69843        -0.000271     -0.002637     -0.001997
      0.62861      0.56059      1.42322         0.004596     -0.001417      0.002344
      6.96664      1.49021      9.98361         0.000650      0.000307      0.002702
      6.77787      3.80584     12.32561         0.000292     -0.004532     -0.004241
      3.50263      7.57815      4.73679        -0.000037     -0.000537      0.000866
      7.02682      7.24502     10.29227        -0.002005     -0.002290      0.001721
      4.07700      6.07486      0.06453        -0.001588      0.001903     -0.002679
      3.75045      0.16542      2.63063         0.000135     -0.001178      0.000166
      2.24338      1.92839      2.50296         0.002545     -0.000423     -0.000427
      5.26499      2.62466     11.08192        -0.000964      0.000123     -0.000060
      5.73891      6.07930     11.89915         0.000050     -0.000777     -0.000025
      3.90175      0.12836      4.18017         0.000379      0.000737      0.001106
      3.24945      0.17584     13.53480        -0.003570      0.000704     -0.005838
      4.32967      4.37702      0.08308         0.002343      0.003834      0.005422
      3.52485      4.28157      9.27918        -0.008133      0.002036      0.002955
      7.86992      8.63985      9.38254         0.003738     -0.001813     -0.000771
      8.04302      4.37330      4.53157        -0.004966     -0.002623      0.003908
     10.07406      1.92987      7.39129        -0.000644      0.000338      0.000024
      9.83608      6.35521     11.79360        -0.000590      0.001152      0.000018
      2.11433      6.70808      2.13779        -0.000402      0.000068      0.000001
     10.06681      6.53528      7.04888        -0.000026     -0.001037     -0.000201
      9.62527      2.36866     11.41001        -0.000995      0.000790      0.001473
      3.42566      4.29679      4.51929        -0.000450     -0.000642     -0.000190
      7.29364      4.48897      9.21743        -0.000420     -0.000947      0.000235
      0.64969      3.85468      0.23187         0.000127      0.000295      0.001139
      5.90189      6.65635      6.29351         0.000397      0.000010     -0.001139
      6.17658      2.02085      2.16214         0.000462      0.000501      0.000597
      5.67878      2.15182      6.76257        -0.000835      0.000694     -0.000360
      6.23071      6.78875      2.13134        -0.000667     -0.001531     -0.000119
      8.47585      0.28627      4.50406        -0.000313      0.000059      0.000368
      4.17175      8.37404      9.93608        -0.000848      0.000744      0.000531
      6.84182      0.37767     13.27976        -0.000235     -0.001130     -0.000447
 -----------------------------------------------------------------------------------
    total drift:                                0.010748     -0.005982     -0.002537
```

The levels, in eV, are:

```
on the mesh  k = 0.0000 0.0000 0.0000  highest filled 2.0648  lowest empty 6.1886
on the mesh  k = 0.0000 0.0000 0.5000  highest filled 2.0641  lowest empty 6.1859
```

The gap is 6.1859 − 2.0648 = 4.1211 eV.

Step 2:

```
point 1
DAV:  14    -0.760230096306E+03    0.30963E-06   -0.16087E-06  3390   0.122E-02
   1 F= -.76023010E+03 E0= -.76023010E+03  d E =-.897633E-47
  in kB       0.49011    -3.97935     1.53870    -0.37319     1.70247    29.74579
  largest force 978.3 meV/Å
point 2
DAV:  13    -0.760399078771E+03    0.18394E-05   -0.14373E-05  5025   0.188E-02
   1 F= -.76039908E+03 E0= -.76039908E+03  d E =-.490467E-34
  in kB      -2.80085    -1.75362    -2.37230    -0.03411     0.29267    18.79804
  largest force 205.8 meV/Å
point 3
DAV:  11    -0.760396585194E+03    0.77683E-06   -0.23042E-05  5190   0.329E-02
   1 F= -.76039659E+03 E0= -.76039659E+03  d E =-.304647E-31
  in kB      -1.58415    -1.42928    -0.99642     0.17985    -0.18540    18.34296
  largest force 185.2 meV/Å
point 4
DAV:  11    -0.760411136454E+03   -0.11401E-05   -0.10771E-05  4710   0.141E-02
   1 F= -.76041114E+03 E0= -.76041114E+03  d E =-.111064E-33
  in kB      -1.83276    -1.59377    -1.65227     0.00491    -0.10261    18.89242
  largest force 33.2 meV/Å
point 5
DAV:  10    -0.760410984937E+03    0.13442E-05   -0.44851E-06  3810   0.223E-02
   1 F= -.76041098E+03 E0= -.76041098E+03  d E =-.106777E-31
  in kB      -1.89859    -2.04845    -2.03653     0.00495    -0.11275    18.74630
  largest force 55.6 meV/Å
point 6
DAV:  10    -0.760412135003E+03    0.10339E-05   -0.15952E-06  3330   0.147E-02
   1 F= -.76041214E+03 E0= -.76041214E+03  d E =-.821384E-33
  in kB      -1.91590    -1.75390    -1.80380     0.00186    -0.05598    18.84324
  largest force 12.3 meV/Å
point 7
DAV:   8    -0.760412933007E+03    0.16698E-05   -0.64218E-06  4380   0.222E-02
   1 F= -.76041293E+03 E0= -.76041293E+03  d E =-.230524E-32
  in kB      -1.96734    -1.91365    -1.90842     0.00666    -0.06901    18.79887
  largest force 19.0 meV/Å
point 8
DAV:   9    -0.760413499841E+03    0.74211E-06   -0.54044E-06  4185   0.139E-02
   1 F= -.76041350E+03 E0= -.76041350E+03  d E =-.639581E-32
  in kB      -1.95877    -1.95971    -1.91813    -0.00265    -0.06831    18.73579
  largest force 21.9 meV/Å
point 9
DAV:   9    -0.760413727746E+03   -0.42287E-06   -0.83314E-06  4425   0.140E-02
   1 F= -.76041373E+03 E0= -.76041373E+03  d E =-.405606E-31
  in kB      -1.91040    -1.96886    -1.79969    -0.00515    -0.07479    18.63928
  largest force 19.2 meV/Å
```

The last point's cell, positions and forces are:

```
  volume of cell :     1013.03
      direct lattice vectors                 reciprocal lattice vectors
     8.359690351 -0.038221894 -0.000503430     0.119608161 -0.002681875 -0.020475605
     0.197791591  8.806798337  0.001892765     0.000519087  0.113537067 -0.000380339
     2.356069779  0.035317317 13.758345834     0.000004305 -0.000015718  0.072682459

 POSITION                                       TOTAL-FORCE (eV/Angst)
 -----------------------------------------------------------------------------------
      5.96092      4.30399      4.06265        -0.002249      0.002408     -0.001968
      9.63859      4.49538      9.25742         0.013394      0.001419     -0.000397
      3.44569      3.62397      1.39308        -0.001149     -0.000637      0.001423
      8.33734      6.09984      4.30225         0.000673      0.003420     -0.002558
      3.53943      4.86559     10.83740        -0.003271     -0.012200     -0.014526
      5.99611      4.15038      0.23325        -0.005625     -0.002144      0.000239
      3.34952      2.67056      9.21192        -0.001032      0.014614      0.000332
      3.35009      7.47128     13.11220         0.012019      0.000243     -0.010547
      7.85854      3.94863      6.33958         0.000558      0.002441     -0.000411
      3.70805      5.15067      8.03454        -0.007942     -0.003083      0.015530
      3.17393      1.38267     12.49285         0.001981      0.005527     -0.001166
      8.74390      3.19919      3.46978         0.003342     -0.001992     -0.001973
      2.97780      1.36411      4.75998         0.002068     -0.003233     -0.002140
      7.17978      8.58261      7.60059         0.001710      0.001907      0.003115
      9.16048      0.13276     13.42980        -0.000403     -0.002824      0.002716
      5.21405      0.14487      4.56511        -0.004553      0.003780      0.001085
      9.08701      8.65632      9.82911        -0.007730     -0.002373     -0.000743
      0.56373      0.55957      1.41571        -0.002212     -0.003607      0.001044
      6.33312      1.44952     10.03270         0.000849     -0.001826     -0.001025
      6.12003      3.82727     12.35055         0.001068      0.004841      0.000252
      3.24273      7.63288      4.73858         0.000850      0.000898     -0.000018
      6.43372      7.25259     10.33294        -0.002215      0.000872     -0.000198
      4.01348      6.08331      0.09564         0.002305     -0.001250     -0.000016
      3.60026      0.15282      2.63795        -0.000582     -0.001246      0.002431
      2.11297      1.92706      2.51344        -0.002378      0.002453      0.000017
      4.61984      2.63613     11.14109         0.003137     -0.002785     -0.000101
      5.05670      6.11188     11.93435        -0.001133      0.002293     -0.005038
      3.71114      0.11510      4.19049        -0.000359     -0.000646     -0.001046
      2.50398      0.19797     13.55721         0.001560      0.001157      0.001391
      4.30586      4.39057      0.10169         0.004230     -0.008197     -0.004086
      2.96548      4.33105      9.32763         0.001392      0.003049      0.002048
      7.28366      8.66678      9.45272         0.006020      0.001088      0.002446
      7.74234      4.36065      4.53091        -0.000161     -0.000273      0.005772
      9.55450      1.92294      7.42076        -0.001671      0.000976      0.000666
      9.13478      6.35028     11.84218        -0.001026     -0.000622      0.001735
      1.99944      6.74366      2.11402        -0.000616     -0.001321      0.000351
      9.58505      6.55849      7.09187        -0.000295      0.000140     -0.000111
      8.90734      2.42303     11.47009         0.001178      0.000384      0.000033
      3.15334      4.31455      4.53741        -0.001132     -0.000574     -0.000943
      6.67945      4.49821      9.26731         0.000965     -0.000624      0.000586
      0.63035      3.86712      0.23548        -0.001065      0.001654     -0.001331
      5.53888      6.62543      6.31676        -0.000165      0.000300     -0.000144
      6.03267      1.98699      2.16391         0.000461     -0.000865     -0.000256
      5.28946      2.10975      6.78512         0.002231     -0.000346     -0.000597
      6.10826      6.83175      2.13036        -0.010520     -0.001649      0.009171
      8.27574      0.20758      4.46589        -0.000281      0.001224     -0.000699
      3.59053      8.45308      9.98885        -0.001502     -0.003606     -0.000595
      6.08925      0.34902     13.32745        -0.000723      0.000835      0.000251
 -----------------------------------------------------------------------------------
    total drift:                                0.000606      0.017737     -0.020703
```

The levels, in eV, are:

```
on the mesh  k = 0.0000 0.0000 0.0000  highest filled 2.0581  lowest empty 6.1620
on the mesh  k = 0.0000 0.0000 0.5000  highest filled 2.0575  lowest empty 6.1597
```

The gap is 6.1597 − 2.0581 = 4.1016 eV.

Step 3:

```
point 1
DAV:  11    -0.759452486111E+03    0.10893E-06   -0.23768E-05  5745   0.259E-02
   1 F= -.75945249E+03 E0= -.75945249E+03  d E =-.508882E-35
  in kB       1.00702    -3.72651     2.39534    -0.61211     1.70249    38.46773
  largest force 915.5 meV/Å
point 2
DAV:  13    -0.759655623497E+03    0.17315E-05   -0.13176E-05  4950   0.154E-02
   1 F= -.75965562E+03 E0= -.75965562E+03  d E =-.186301E-24
  in kB      -2.32443    -1.56978    -0.87726    -0.18102     0.37367    26.66522
  largest force 180.1 meV/Å
point 3
DAV:  14    -0.759669957691E+03    0.16958E-05   -0.19035E-05  5445   0.145E-02
   1 F= -.75966996E+03 E0= -.75966996E+03  d E =-.577071E-19
  in kB      -2.01809    -1.92705    -1.33859     0.12155    -0.20627    24.78639
  largest force 196.9 meV/Å
point 4
DAV:  14    -0.759684161529E+03    0.52321E-06   -0.19821E-05  5565   0.167E-02
   1 F= -.75968416E+03 E0= -.75968416E+03  d E =-.154952E-18
  in kB      -1.68888    -2.34862    -1.83964     0.12921    -0.22698    23.77871
  largest force 175.1 meV/Å
point 5
DAV:  13    -0.759684412698E+03   -0.34777E-06   -0.84193E-06  4710   0.126E-02
   1 F= -.75968441E+03 E0= -.75968441E+03  d E =-.126826E-13
  in kB      -1.77196    -2.19563    -2.54454    -0.06976    -0.00531    23.42681
  largest force 160.1 meV/Å
point 6
DAV:  11    -0.759690771672E+03    0.96039E-06   -0.24772E-06  3450   0.113E-02
   1 F= -.75969077E+03 E0= -.75969077E+03  d E =-.196148E-14
  in kB      -1.80055    -2.14533    -1.71145    -0.00700    -0.05635    24.03853
  largest force 50.7 meV/Å
point 7
DAV:   9    -0.759693681810E+03   -0.51768E-08   -0.13519E-05  5295   0.204E-02
   1 F= -.75969368E+03 E0= -.75969368E+03  d E =-.302849E-13
  in kB      -1.96589    -1.98189    -1.80497     0.01371    -0.02284    23.92869
  largest force 43.9 meV/Å
point 8
DAV:  10    -0.759696520199E+03    0.70699E-06   -0.86618E-06  4680   0.166E-02
   1 F= -.75969652E+03 E0= -.75969652E+03  d E =-.747883E-13
  in kB      -2.03570    -1.94505    -1.97910    -0.05075    -0.03150    23.69238
  largest force 67.5 meV/Å
point 9
DAV:  11    -0.759700004915E+03    0.94155E-06   -0.81714E-06  4905   0.151E-02
   1 F= -.75970000E+03 E0= -.75970000E+03  d E =-.362994E-12
  in kB      -2.01007    -1.87505    -2.01590    -0.07275    -0.02607    23.37397
  largest force 68.8 meV/Å
point 10
DAV:  11    -0.759702495588E+03   -0.49667E-06   -0.15075E-05  5640   0.206E-02
   1 F= -.75970250E+03 E0= -.75970250E+03  d E =-.653648E-13
  in kB      -2.25451    -2.15413    -2.30574    -0.05368     0.05585    22.89416
  largest force 144.5 meV/Å
point 11
DAV:   9    -0.759703489160E+03    0.56399E-06   -0.20724E-05  5550   0.194E-02
   1 F= -.75970349E+03 E0= -.75970349E+03  d E =-.526806E-13
  in kB      -1.63841    -1.63274    -1.95475     0.00732    -0.06760    22.64864
  largest force 69.0 meV/Å
point 12
DAV:   9    -0.759704201549E+03   -0.50014E-06   -0.13882E-05  5250   0.208E-02
   1 F= -.75970420E+03 E0= -.75970420E+03  d E =-.564835E-13
  in kB      -1.72072    -1.80281    -1.64142     0.04588    -0.12836    22.75638
  largest force 53.0 meV/Å
point 13
DAV:   9    -0.759704537010E+03   -0.13497E-05   -0.14854E-05  5295   0.155E-02
   1 F= -.75970454E+03 E0= -.75970454E+03  d E =-.336256E-13
  in kB      -1.97994    -2.07080    -2.09842    -0.05971    -0.03467    22.78056
  largest force 80.3 meV/Å
point 14
DAV:   9    -0.759704703341E+03   -0.10519E-05   -0.17847E-06  3210   0.108E-02
   1 F= -.75970470E+03 E0= -.75970470E+03  d E =-.962254E-14
  in kB      -1.95186    -1.81754    -1.79334    -0.03905    -0.06200    22.81460
  largest force 24.5 meV/Å
point 15
DAV:   7    -0.759704901126E+03   -0.54384E-07   -0.17776E-05  5655   0.326E-02
   1 F= -.75970490E+03 E0= -.75970490E+03  d E =-.144569E-13
  in kB      -1.71464    -1.72026    -1.69946     0.04788    -0.08330    22.87800
  largest force 21.2 meV/Å
point 16
DAV:  11    -0.759692549383E+03   -0.12097E-05   -0.82997E-06  4410   0.146E-02
   1 F= -.75969255E+03 E0= -.75969255E+03  d E =-.665646E-14
  in kB      -1.17745    -1.82264    -1.87975     0.25523    -0.06503    23.21855
  largest force 202.6 meV/Å
point 17
DAV:  11    -0.759705143282E+03   -0.39695E-06   -0.12866E-05  4965   0.134E-02
   1 F= -.75970514E+03 E0= -.75970514E+03  d E =-.536021E-14
  in kB      -1.67086    -1.71853    -1.68397     0.05847    -0.11142    22.97210
  largest force 26.2 meV/Å
point 18
DAV:   7    -0.759705201814E+03    0.97956E-06   -0.16529E-05  5325   0.325E-02
   1 F= -.75970520E+03 E0= -.75970520E+03  d E =-.383616E-14
  in kB      -1.78715    -1.86115    -1.84070     0.01917    -0.09259    23.03708
  largest force 36.6 meV/Å
```

The last point's cell, positions and forces are:

```
  volume of cell :     1026.16
      direct lattice vectors                 reciprocal lattice vectors
     8.288629429 -0.062585936 -0.000521945     0.120628829 -0.002318890 -0.013806725
     0.170321392  8.812961075  0.007922486     0.000856637  0.113453064 -0.000421582
     1.608398440  0.040048648 14.045789061     0.000003999 -0.000064079  0.071195440

 POSITION                                       TOTAL-FORCE (eV/Angst)
 -----------------------------------------------------------------------------------
      5.72634      4.34654      3.98873        -0.009301      0.003949     -0.005428
      8.95113      4.47464      9.43608         0.003238     -0.003788     -0.007036
      3.37602      3.53073      1.35468         0.003038     -0.000980     -0.007003
      8.16987      6.00829      4.39009         0.003938      0.012908     -0.003929
      2.74415      4.79733     11.24664        -0.008724     -0.000584     -0.022871
      5.95141      4.12286      0.27234        -0.001923     -0.001172      0.005361
      2.94079      2.93193      9.24501        -0.010900      0.034251      0.007178
      2.61195      7.50902     13.35986         0.001229      0.000487     -0.001538
      7.38516      3.94416      6.43386        -0.000029     -0.004928      0.003309
      3.10121      5.62683      8.58922        -0.008768     -0.016017      0.023938
      2.45159      1.40577     12.71961         0.003319      0.001536     -0.001710
      8.49305      3.08623      3.64851         0.002665     -0.005905     -0.005995
      2.88264      1.34846      4.70819         0.000880     -0.000092      0.001622
      6.50363      8.45249      7.92408        -0.001268     -0.000783     -0.002204
      8.36335      0.12630     13.64114         0.000756      0.001880      0.004756
      5.08807      0.06035      4.62508        -0.001464     -0.002136     -0.003303
      8.40602      8.68874     10.13315         0.004846      0.008628      0.000844
      0.54734      0.58215      1.36533         0.005710     -0.001350      0.003841
      5.65480      1.42519     10.26121        -0.001233      0.002530     -0.001361
      5.39202      3.82530     12.60732         0.006409     -0.000360      0.003257
      3.03746      7.62821      4.70451        -0.003022     -0.000535      0.001652
      5.78246      7.24458     10.71612         0.001193     -0.004352      0.007971
      3.94035      6.03068      0.14443         0.002701     -0.006811     -0.001738
      3.55412      0.10818      2.62288        -0.001878      0.000974      0.001813
      2.04872      1.89188      2.50210         0.004408     -0.001002     -0.005048
      3.92140      2.63042     11.35182        -0.001495     -0.002739      0.006978
      4.32186      6.09362     12.22895         0.003410     -0.000876      0.002581
      3.60577      0.07555      4.17823         0.001786      0.001267      0.000180
      1.77361      0.22458     13.78339        -0.012642      0.001407     -0.005510
      4.26361      4.34469      0.10879        -0.012037      0.009173      0.004446
      2.35455      4.49415      9.61696         0.027443     -0.008797     -0.000675
      6.60417      8.63270      9.76750         0.000157     -0.003067     -0.004334
      7.45750      4.31448      4.60720         0.000085     -0.011595      0.008527
      8.93876      1.94440      7.73615         0.000103      0.000041      0.000104
      8.36031      6.32327     12.15528        -0.000780      0.000252     -0.001933
      1.88414      6.74733      2.08663        -0.002155      0.000272      0.000291
      8.93799      6.53879      7.29746        -0.001461      0.002454     -0.001673
      8.13657      2.46326     11.73890         0.000534     -0.001698     -0.001459
      2.91242      4.27958      4.49952         0.001859     -0.002571     -0.000287
      5.96396      4.51941      9.50282         0.001382     -0.000765     -0.000485
      0.63101      3.84932      0.19099        -0.001229     -0.000490     -0.000530
      5.07996      6.54125      6.43120         0.000286      0.001109      0.000796
      5.96107      1.93467      2.17773        -0.001568      0.001256      0.001121
      4.91116      1.99413      6.89301        -0.000339      0.000564     -0.000326
      6.00606      6.80851      2.16569         0.001246     -0.002553      0.001372
      8.21724      0.14902      4.49070        -0.001286      0.002837     -0.000157
      2.95382      8.41210     10.22669         0.001139     -0.003005     -0.004184
      5.33187      0.33086     13.60173        -0.000259      0.001176     -0.001218
 -----------------------------------------------------------------------------------
    total drift:                               -0.004267     -0.002599     -0.008657
```

The levels, in eV, are:

```
on the mesh  k = 0.5000 0.0000 0.0000  highest filled 1.9959  lowest empty 6.2115
on the mesh  k = 0.0000 0.0000 0.0000  highest filled 1.9935  lowest empty 6.0385
```

The gap is 6.0385 − 1.9959 = 4.0426 eV.

Step 4:

```
point 1
DAV:  14    -0.758600948854E+03   -0.72668E-06   -0.20185E-06  3225   0.114E-02
   1 F= -.75860095E+03 E0= -.75860095E+03  d E =-.122844E-39
  in kB       2.18229    -3.90246     3.14263    -0.81253     1.28373    41.72064
  largest force 1038.8 meV/Å
point 2
DAV:  14    -0.758843775317E+03   -0.45224E-06   -0.20517E-06  3210   0.854E-03
   1 F= -.75884378E+03 E0= -.75884378E+03  d E =-.110604E-16
  in kB      -1.90256    -1.55413     0.02951    -0.18550     0.30787    28.94547
  largest force 182.2 meV/Å
point 3
DAV:  24    -0.758899108248E+03    0.18164E-05   -0.10906E-05  4440   0.144E-02
   1 F= -.75889911E+03 E0= -.75889911E+03  d E =-.161755E-14
  in kB      -1.77036    -1.62868    -1.01044     0.10716    -0.17243    25.31722
  largest force 169.7 meV/Å
point 4
DAV:  23    -0.758930350842E+03   -0.40909E-06   -0.16003E-06  2715   0.115E-02
   1 F= -.75893035E+03 E0= -.75893035E+03  d E =-.202674E-17
  in kB      -2.88161    -2.21588    -2.98079     0.18521    -0.41688    21.39839
  largest force 433.0 meV/Å
point 5
DAV:  19    -0.758959107837E+03    0.15178E-05   -0.32354E-06  3240   0.883E-03
   1 F= -.75895911E+03 E0= -.75895911E+03  d E =-.311739E-67
  in kB      -3.60985    -2.85359    -4.40019     0.04225     0.01823    19.51964
  largest force 410.7 meV/Å
point 6
DAV:  21    -0.758997399531E+03   -0.30521E-06   -0.74744E-06  4245   0.106E-02
   1 F= -.75899740E+03 E0= -.75899740E+03  d E =-.342678E-66
  in kB      -3.47868    -2.65262    -3.70864    -0.20741     0.15208    19.16975
  largest force 286.0 meV/Å
point 7
DAV:  17    -0.759034711837E+03    0.10777E-05   -0.12052E-05  5250   0.118E-02
   1 F= -.75903471E+03 E0= -.75903471E+03  d E =-.241827E-17
  in kB      -2.43038    -1.92474    -1.63879     0.06534     0.25675    18.95970
  largest force 268.9 meV/Å
point 8
DAV:  16    -0.759075172741E+03   -0.11634E-05   -0.42967E-06  4125   0.999E-03
   1 F= -.75907517E+03 E0= -.75907517E+03  d E =-.572612E-11
  in kB      -1.04692    -1.44563    -0.59687     0.20954     0.06964    17.98161
  largest force 174.8 meV/Å
point 9
DAV:  17    -0.759108847607E+03   -0.42313E-06   -0.53809E-06  3930   0.111E-02
   1 F= -.75910885E+03 E0= -.75910885E+03  d E =-.283383E-65
  in kB      -1.94469    -2.08245    -1.80214     0.25970    -0.11709    16.94670
  largest force 267.1 meV/Å
point 10
DAV:  16    -0.759133312183E+03   -0.16374E-05   -0.10272E-05  4935   0.178E-02
   1 F= -.75913331E+03 E0= -.75913331E+03  d E =-.274069E-64
  in kB      -1.85783    -1.93754    -2.02479    -0.08031    -0.26217    15.99012
  largest force 253.3 meV/Å
point 11
DAV:  16    -0.759153183976E+03   -0.11236E-05   -0.52446E-06  4260   0.140E-02
   1 F= -.75915318E+03 E0= -.75915318E+03  d E =-.667003E-16
  in kB      -2.24308    -3.05026    -1.83770     0.37288    -0.10543    16.01224
  largest force 399.5 meV/Å
point 12
DAV:  19    -0.759152009117E+03    0.32738E-06   -0.12933E-06  3360   0.659E-03
   1 F= -.75915201E+03 E0= -.75915201E+03  d E =-.256551E-16
  in kB      -2.86448    -1.93996    -1.96778     0.36234     0.05616    13.46809
  largest force 477.3 meV/Å
point 13
DAV:  15    -0.759164525310E+03    0.24196E-06   -0.76081E-06  4830   0.119E-02
   1 F= -.75916453E+03 E0= -.75916453E+03  d E =-.148400E-11
  in kB      -1.82333    -1.57552    -1.61687     0.00584     0.07096    15.37162
  largest force 129.3 meV/Å
point 14
DAV:  14    -0.759170335189E+03   -0.19888E-06   -0.27844E-06  3000   0.124E-02
   1 F= -.75917034E+03 E0= -.75917034E+03  d E =-.279798E-12
  in kB      -1.85932    -2.03081    -1.48753     0.15639     0.06379    15.03095
  largest force 93.6 meV/Å
point 15
DAV:  14    -0.759174473305E+03    0.79890E-06   -0.13150E-05  4710   0.151E-02
   1 F= -.75917447E+03 E0= -.75917447E+03  d E =-.135540E-13
  in kB      -2.09343    -2.01281    -1.69988     0.02627    -0.00334    14.35085
  largest force 106.8 meV/Å
point 16
DAV:  11    -0.759173127262E+03    0.10786E-05   -0.11316E-06  3360   0.111E-02
   1 F= -.75917313E+03 E0= -.75917313E+03  d E =-.105456E-16
  in kB      -1.76212    -1.78895    -1.73659    -0.13702     0.29798    14.10156
  largest force 216.0 meV/Å
point 17
DAV:  11    -0.759177089188E+03    0.14089E-06   -0.18078E-06  3300   0.105E-02
   1 F= -.75917709E+03 E0= -.75917709E+03  d E =-.384757E-15
  in kB      -1.56066    -1.67832    -1.41956     0.19473    -0.01190    14.49818
  largest force 62.9 meV/Å
point 18
DAV:   9    -0.759177505253E+03    0.17327E-05   -0.21286E-05  6000   0.235E-02
   1 F= -.75917751E+03 E0= -.75917751E+03  d E =-.254726E-15
  in kB      -1.88504    -1.96452    -1.72587     0.04394     0.05464    14.33274
  largest force 120.8 meV/Å
```

The last point's cell, positions and forces are:

```
  volume of cell :     1062.49
      direct lattice vectors                 reciprocal lattice vectors
     8.247868556 -0.089572806 -0.000931636     0.121222247 -0.001878538 -0.007057188
     0.140162246  8.791765615  0.067323162     0.001235014  0.113731466 -0.001091629
     0.854960373  0.131338841 14.650805873     0.000002033 -0.000522737  0.068260199

 POSITION                                       TOTAL-FORCE (eV/Angst)
 -----------------------------------------------------------------------------------
      5.43972      4.35300      4.25363        -0.060399     -0.018353     -0.050877
      8.15811      4.60347     10.01504         0.002207     -0.005131      0.001730
      3.43729      3.55962      1.30438         0.006366      0.011550     -0.005622
      8.02686      5.76390      4.93001        -0.039564     -0.037459      0.013124
      2.04189      4.88007     11.78466        -0.002877     -0.000334      0.000199
      6.05282      4.01062      0.24308        -0.001527     -0.001595     -0.000964
      2.18643      3.09757      9.71181        -0.000997     -0.001487      0.004242
      1.96742      7.59687     13.94557        -0.000586      0.002603      0.003169
      6.36603      4.37879      7.11818        -0.018454      0.013312      0.052117
      2.30684      5.83889      9.16999         0.001841      0.003766     -0.001652
      1.84212      1.50657     13.21653        -0.003224     -0.004256      0.004389
      7.91247      2.76801      5.10124        -0.000628     -0.005162     -0.008627
      2.98208      1.29210      4.37282         0.006006     -0.004958     -0.010164
      5.42480      8.41556      8.54131         0.010698      0.006249      0.043129
      7.73888      0.23203     14.17275         0.003296      0.000609     -0.000610
      5.24787      8.72198      4.81527        -0.025507      0.002265     -0.017412
      7.60937      8.72978     10.50952        -0.020569     -0.004526      0.003021
      0.75328      0.63198      1.28184        -0.003569      0.003544     -0.009085
      4.95649      1.55527     10.79161         0.001211     -0.006133     -0.001280
      4.71424      3.88734     13.16860         0.001062      0.004947      0.002332
      3.00135      7.56251      4.51032         0.011626      0.008109     -0.004406
      5.04241      7.37428     11.42359         0.013724      0.022081     -0.024028
      4.11212      6.00049      0.07672        -0.001044     -0.000683     -0.001182
      4.08940      8.73787      2.55363        -0.009816      0.004719      0.013624
      2.53231      1.68024      2.14170         0.002761     -0.004299      0.014533
      3.24701      2.73853     11.82228        -0.001185      0.004561      0.002995
      3.63398      6.17662     12.79552        -0.002947     -0.001327      0.002858
      3.88442      8.76504      4.10463         0.011095     -0.005263      0.010947
      1.18292      0.34529     14.30917         0.005462     -0.003885     -0.002390
      4.37668      4.30661      0.05374        -0.001470     -0.008529     -0.006929
      1.60702      4.64295     10.14943        -0.003467      0.004062      0.007035
      5.77204      8.70451     10.33566        -0.006727     -0.016787     -0.020013
      6.92800      4.32209      5.33540         0.110889      0.047831      0.000904
      8.06207      2.16971      8.19065        -0.001932      0.004750      0.001346
      7.63195      6.42112     12.71579         0.000449     -0.001079      0.002848
      2.05138      6.69424      1.96158        -0.005387     -0.000491      0.005504
      8.02809      6.74164      7.94119        -0.002119      0.000275     -0.001102
      7.43832      2.52866     12.21541        -0.000430      0.000908      0.000949
      2.45434      4.15420      4.48373        -0.000092      0.003020      0.000431
      5.16651      4.63912      9.96933         0.005192      0.000991     -0.006416
      1.61773      3.99568     14.62094         0.001316      0.000711     -0.000614
      4.18293      6.53056      6.85233         0.004098     -0.004493     -0.010573
      6.12893      2.03274      2.42523         0.001737      0.001908      0.003519
      4.34057      1.90214      6.98619         0.008248     -0.004631     -0.007578
      6.11660      6.57173      2.36320         0.005306     -0.002223     -0.000210
      8.50658      8.73515      4.63864         0.001987     -0.006168     -0.003297
      2.20999      8.54794     10.74341        -0.000597     -0.002296      0.001051
      4.80149      0.37478     14.05376        -0.001464     -0.001225     -0.000963
 -----------------------------------------------------------------------------------
    total drift:                                0.002917     -0.000605     -0.005739
```

The levels, in eV, are:

```
on the mesh  k = 0.5000 0.0000 0.0000  highest filled 1.8062  lowest empty 5.8252
on the mesh  k = 0.0000 0.0000 0.0000  highest filled 1.7767  lowest empty 5.4549
```

The gap is 5.4549 − 1.8062 = 3.6487 eV.

The table follows the longest of each kind of bond that the unstrained crystal has, which are the contacts within 1.2 times an atom's nearest distance and under 1 Å longer than the sum of the covalent radii, or else under 1.1 times that sum, counting only a cation's distances to anions. Together, the steps are:

| strain (%) | stress (GPa) | energy (meV/atom) | volume (Å³/atom) | space group | gap on the mesh (eV) | longest As–O (Å) | longest Cs–O (Å) | longest Na–O (Å) | longest Nb–O (Å) | longest P–O (Å) | longest V–O (Å) |
| --- | --- | --- | --- | --- | --- | --- | --- | --- | --- | --- | --- |
| 0.00 | -0.001 | 0.00 | 21.030 | P1 | 4.133 | 1.709 | 3.609 | 2.530 | 1.863 | 1.558 | 1.723 |
| 5.32 | 0.960 | 3.34 | 21.037 | P1 | 4.121 | 1.708 | 3.626 | 2.536 | 1.867 | 1.557 | 1.727 |
| 10.57 | 1.864 | 13.27 | 21.105 | P1 | 4.102 | 1.708 | 3.694 | 2.554 | 1.870 | 1.557 | 1.731 |
| 15.78 | 2.304 | 28.03 | 21.378 | P1 | 4.043 | 1.710 | 4.399 | 2.536 | 1.871 | 1.557 | 1.733 |
| 21.12 | 1.433 | 39.02 | 22.135 | P1 | 3.649 | 1.709 | 5.344 | 4.287 | 1.870 | 1.565 | 1.733 |

At step 4 the atoms were still moving when the relaxation stopped, with a force of 121 meV/Å, so that row is no relaxed state. In the relaxed steps the other five stresses stay within 0.012 GPa of the unstrained cell's. The first step's rise in stress over its strain is 18.1 GPa, where the elastic tensor, calculated separately, gives 17.4 for a very small one. The work of a step is the mean of stress times volume at its two ends, times its logarithmic strain, summed over the components. Up to step 3 that comes to 27.7 meV per atom, against a rise in energy of 28.0.

The stress was at its highest in the last relaxed step, and the next step did not settle, so that stress, 2.30 GPa at a strain of 15.8%, is only a lower bound on this path's strength. By the last relaxed step a new bond has formed, Cs–O, from 3.94 Å at rest to 3.23, so the structure is rearranging and not only stretching. A contact that was no bond at rest counts as a new one once it comes from beyond 1.25 to within 1.15 times its atom's nearest distance at rest, or from beyond 1.5 to within 1.2, if it is then under 1 Å longer than the sum of the covalent radii.

### All the loads

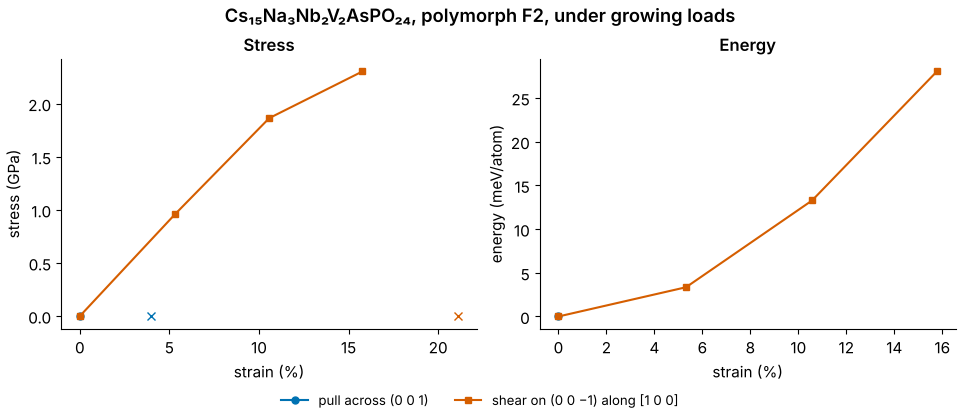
The stress (left) and the energy (right) of polymorph F2 along each load, with the other strains and the atoms relaxed at every step. A curve that ends without a peak gives only a lower bound on its strength. A cross at zero stress marks the strain of a further step, which isn't drawn since its atoms didn't settle.

In the pull across (0 0 1), the atoms were still moving when the last step stopped, with a force of 150 meV/Å. In the shear on (0 0 −1) along [1 0 0], step 3 stopped short of the limits, with a force of 37 meV/Å. In the shear on (0 0 −1) along [1 0 0], the atoms were still moving when the last step stopped, with a force of 121 meV/Å. By then the volume had changed by +3.5% in that step and one Cs–O contact had come from 3.94 Å at rest to a bond's 3.13, so the structure may have been changing into another. These strengths are for a perfect crystal at 0 K, with its symmetry kept, and along these loads alone. The weakest direction may be another, and vibrations and flaws would lower them all. Their ranges come from the steps' size alone, and leave out the k-mesh and the functional's error.
